# Simulated properties of HgXe2F6, polymorph S1 (part 2 of 2)

The nominal charges in HgXe2F6 are Hg +2, Xe +2 and F -1. A structure search gave the polymorphs and their orderings their names. “The learned potential” is the interatomic potential of that search. PET-MAD and PET-OMat are open learned potentials, and are named wherever they're used. These logs supplement a report on the compound, whose other calculations supply the inputs that aren't derived here.

S1, an ordered state, as relaxed in r²SCAN+rVV10 with no U, in fractional coordinates:
Pm; a 3.984, b 4.188, c 58.700, α 90.0, β 90.0, γ 90.0
Hg 1a 0.366 0.000 0.874
Hg 1b 0.858 0.500 0.920
Hg 1b 0.864 0.500 0.737
Hg 1a 0.364 0.000 0.783
Hg 1b 0.865 0.500 0.828
Hg 1a 0.355 0.000 0.691
Xe 1b 0.069 0.500 0.396
Xe 1a 0.569 0.000 0.456
Xe 1a 0.587 0.000 0.974
Xe 1a 0.577 0.000 0.215
Xe 1b 0.075 0.500 0.275
Xe 1a 0.572 0.000 0.336
Xe 1b 0.078 0.500 0.035
Xe 1a 0.576 0.000 0.095
Xe 1b 0.077 0.500 0.155
Xe 1b 0.069 0.500 0.516
Xe 1a 0.575 0.000 0.576
Xe 1b 0.084 0.500 0.637
F 1b 0.070 0.500 0.361
F 1a 0.569 0.000 0.370
F 1a 0.568 0.000 0.422
F 1b 0.068 0.500 0.430
F 1b 0.069 0.500 0.482
F 1a 0.567 0.000 0.490
F 1a 0.577 0.000 0.181
F 1b 0.077 0.500 0.189
F 1b 0.076 0.500 0.241
F 1a 0.577 0.000 0.250
F 1a 0.573 0.000 0.301
F 1b 0.073 0.500 0.310
F 1b 0.081 0.500 0.000
F 1a 0.576 0.000 0.009
F 1a 0.575 0.000 0.060
F 1b 0.075 0.500 0.069
F 1b 0.075 0.500 0.121
F 1a 0.576 0.000 0.129
F 1a 0.781 0.000 0.851
F 1b 0.283 0.500 0.852
F 1b 0.450 0.500 0.897
F 1a 0.943 0.000 0.896
F 1a 0.612 0.000 0.940
F 1b 0.170 0.500 0.947
F 1b 0.440 0.500 0.715
F 1a 0.947 0.000 0.714
F 1a 0.782 0.000 0.760
F 1b 0.279 0.500 0.760
F 1b 0.443 0.500 0.806
F 1a 0.943 0.000 0.805
F 1a 0.571 0.000 0.542
F 1b 0.071 0.500 0.551
F 1b 0.075 0.500 0.602
F 1a 0.578 0.000 0.611
F 1a 0.667 0.000 0.664
F 1b 0.108 0.500 0.671
Hg has 2 or 6 F at 2.02–2.52 Å (uncounted ones from 2.52); Xe has 2 F at 2.01–2.04 Å.
By those neighbours, the Hg polyhedra share corners and edges with one another and form sheets; no two Xe share an anion. All the bonds between cations and anions together form isolated groups and sheets.

A calculation below may use another cell or other axes, or relax the structure again.

## Native point defects in polymorph S1 of HgXe₂F₆

### The set-up

The host is state S1. Its space group is Pm, with 54 atoms in its smallest cell.

Each defect is put in a supercell of 108 atoms, whose edges are 5.78, 5.78 and 58.70 Å and whose angles are 90.0°, 90.0° and 92.9°. A defect lies 5.78 Å from its nearest image. The supercell's vectors are the rows (−1, −1, 0), (−1, 1, 0) and (0, 0, −1) in the small cell's. The cell is held at the perfect crystal's size and shape, as suits a dilute defect, and all the atoms move, with no symmetry imposed.

The energies are from VASP in r²SCAN+rVV10, with plane waves to 420 eV and lighter PAW datasets than the crystal's own relaxation had, as is usual for supercells. The supercell has one k-point, (0.230, −0.230, −0.458), chosen so that the waves of the shortest lattice vectors are small there, which is meant to average a defect level's dispersion. A second point, (0.147, 0.312, −0.458), is used to measure the error of that choice. VASP's output for the small cell, with these settings, ended as follows.

```
       N       E                     dE             d eps       ncg     rms          rms(c)
DAV:   1    -0.725366936385E+03   -0.72537E+03   -0.84961E+00 11700   0.890E+00    0.495E+00
DAV:   2    -0.725189280386E+03    0.17766E+00   -0.73415E-01 11880   0.272E+00    0.303E+00
DAV:   3    -0.725181637999E+03    0.76424E-02   -0.27045E-01 11745   0.148E+00    0.105E+00
DAV:   4    -0.725181223722E+03    0.41428E-03   -0.57630E-02 11502   0.758E-01    0.802E-01
DAV:   5    -0.725180906062E+03    0.31766E-03   -0.85820E-03 11862   0.252E-01    0.223E-01
DAV:   6    -0.725180534784E+03    0.37128E-03   -0.39447E-03 11205   0.190E-01    0.123E-01
DAV:   7    -0.725180632560E+03   -0.97776E-04   -0.41591E-04 10476   0.651E-02    0.423E-02
DAV:   8    -0.725180627125E+03    0.54353E-05   -0.78401E-05  6867   0.321E-02
   1 F= -.72518063E+03 E0= -.72518063E+03  d E =-.190241E-15

  free  energy   TOTEN  =      -725.18062713 eV
  energy  without entropy=     -725.18062713  energy(sigma->0) =     -725.18062713
```

The perfect supercell's runs took 77 min of wall time on 16 CPU cores. VASP's last iterations for it, and its energy in eV, were these.

```
       N       E                     dE             d eps       ncg     rms          rms(c)
...
DAV:   5    -0.144842082645E+04   -0.10820E-01   -0.75599E-01  1432   0.246E+00    0.962E-01
DAV:   6    -0.144842482754E+04   -0.40011E-02   -0.19102E-01  1360   0.912E-01    0.659E-01
DAV:   7    -0.144841793728E+04    0.68903E-02   -0.60179E-02  1352   0.709E-01    0.261E-01
DAV:   8    -0.144841786480E+04    0.72481E-04   -0.11411E-02  1488   0.322E-01    0.218E-01
DAV:   9    -0.144841760100E+04    0.26380E-03   -0.40371E-03  1216   0.252E-01    0.174E-01
DAV:  10    -0.144841747070E+04    0.13030E-03   -0.67043E-04   584   0.244E-01
   1 F= -.14484175E+04 E0= -.14484175E+04  d E =-.401289E-26

  free  energy   TOTEN  =     -1448.41747070 eV
  energy  without entropy=    -1448.41747070  energy(sigma->0) =    -1448.41747070
```

With the second sampling of k, which measures the error of the first, it gave this.

```
   1 F= -.14501650E+04 E0= -.14501650E+04  d E =-.381686E-12
```

Its levels round the gap, in eV, were these.

```
 k-point     1 :       0.2300   -0.2300   -0.4580
  band No.  band energies     occupation
    415      -3.5015      2.00000
    416      -3.4968      2.00000
    417      -3.4408      2.00000
    418      -3.4274      2.00000
    419      -3.3224      2.00000
    420      -3.3181      2.00000
    421      -0.9486      0.00000
    422      -0.6318      0.00000
    423      -0.4747      0.00000
    424      -0.4107      0.00000
    425      -0.3966      0.00000
    426      -0.3756      0.00000
```

It printed this electrostatic potential at each atom, as an electron's energy in eV. Its atoms are F 1 to 72, Xe 73 to 96 and Hg 97 to 108.

```
       1 -85.1538       2 -85.1387       3 -85.1571       4 -85.1595       5 -85.1614
       6 -85.1577       7 -85.1694       8 -85.1727       9 -85.1649      10 -85.1597
      11 -85.1544      12 -85.1431      13 -85.1354      14 -85.2759      15 -85.1914
      16 -85.1650      17 -85.1640      18 -85.1741      19 -84.6221      20 -84.5539
      21 -84.7484      22 -84.5378      23 -85.4493      24 -83.7581      25 -84.5603
      26 -84.7721      27 -84.5664      28 -84.6312      29 -84.5950      30 -84.5976
      31 -85.1424      32 -85.1599      33 -85.2838      34 -85.1485      35 -83.7621
      36 -85.4914      37 -85.1510      38 -85.1545      39 -85.1626      40 -85.1626
      41 -85.1653      42 -85.1516      43 -85.1606      44 -85.1626      45 -85.1480
      46 -85.1695      47 -85.1435      48 -85.1579      49 -85.1387      50 -85.2671
      51 -85.1868      52 -85.1635      53 -85.1731      54 -85.1782      55 -84.6223
      56 -84.5537      57 -84.7506      58 -84.5387      59 -85.4549      60 -83.7561
      61 -84.5691      62 -84.7660      63 -84.5678      64 -84.6307      65 -84.5947
      66 -84.5972      67 -85.1389      68 -85.1537      69 -85.2893      70 -85.1481
      71 -83.7648      72 -85.4831      73  -0.2010      74  -0.1920      75  -0.1903
      76  -0.2088      77  -0.1911      78  -0.1918      79  -0.2147      80  -0.2187
      81  -0.2213      82  -0.1909      83  -0.2153      84  -0.2062      85  -0.1995
      86  -0.1916      87  -0.1881      88  -0.2090      89  -0.1914      90  -0.1929
      91  -0.2146      92  -0.2193      93  -0.2222      94  -0.1906      95  -0.2136
      96  -0.2082      97 -48.6635      98 -48.6468      99 -48.6736     100 -48.6757
     101 -48.6767     102 -48.6509     103 -48.6634     104 -48.6498     105 -48.6748
     106 -48.6760     107 -48.6767     108 -48.6514
```

With these settings the largest force in the small cell was 0.767 eV/Å, so its atoms were relaxed again, which left 0.017 eV/Å on a 6×6×1 mesh. All the work on the small cell took 32 min of wall time on 60 CPU cores. The perfect supercell's energy is −1448.4175 eV, or −13.4113 eV per atom, against −725.1806/54 = −13.4293 from the small cell on that mesh. Defects are compared with the perfect supercell, and the second sampling shows how much of that difference cancels.

A defect's formation energy is

E_f = E_defect − E_perfect + E_corr − Σ n_i μ_i + q (E_v + E_F),

where n_i atoms of element i are added from a reservoir at the chemical potential μ_i, q is the defect's charge, E_v is the top of the valence band, E_F is the Fermi level above it, and E_corr removes what the charge owes to the cell's finite size. The sections that follow find each term.

### The band edges and the screening

These are the small cell's levels, in eV, at the k-points that hold the valence band's top and the conduction band's bottom.

```
 k-point     1 :       0.0000    0.5000    0.0000
  band No.  band energies     occupation
    207      -3.3586      2.00000
    208      -3.3552      2.00000
    209      -3.1593      2.00000
    210      -3.1552      2.00000
    211      -0.1760      0.00000
    212      -0.1577      0.00000
    213      -0.0763      0.00000

 k-point     1 :       0.0000    0.0000    0.0000
  band No.  band energies     occupation
    208      -3.4885      2.00000
    209      -3.4552      2.00000
    210      -3.4465      2.00000
    211      -1.7104      0.00000
    212      -1.1279      0.00000
    213      -0.7903      0.00000
    214      -0.7009      0.00000
```

In the small cell the valence band's top is at −3.155 eV and the conduction band's bottom at −1.710 eV, from the cell's mean electrostatic potential. That is a gap of 1.44 eV, against 1.74 eV with the fuller PAW datasets and cutoff of the crystal's own relaxation.

A semilocal gap is too narrow, and it's mostly the edges that are wrong, while a localised level stays nearly put against the mean potential. So the edges were also calculated in HSE06, at the same geometry, and both functionals were given the same 3×3×1 mesh. Together the two took 36 min of wall time on 60 CPU cores.

r²SCAN+rVV10 gave these levels at the two edges.

```
 k-point     3 :       0.0000    0.3333    0.0000
  band No.  band energies     occupation
    207      -3.3962      2.00000
    208      -3.3487      2.00000
    209      -3.2171      2.00000
    210      -3.2122      2.00000
    211      -0.3905      0.00000
    212      -0.3615      0.00000
    213      -0.2412      0.00000

 k-point     1 :       0.0000    0.0000    0.0000
  band No.  band energies     occupation
    208      -3.4863      2.00000
    209      -3.4521      2.00000
    210      -3.4461      2.00000
    211      -1.7069      0.00000
    212      -1.1271      0.00000
    213      -0.7901      0.00000
    214      -0.7009      0.00000
```

HSE06 gave these levels at the two edges.

```
 k-point     3 :       0.0000    0.3333    0.0000
  band No.  band energies     occupation
    207      -4.2505      2.00000
    208      -4.2021      2.00000
    209      -4.0069      2.00000
    210      -4.0030      2.00000
    211       0.0941      0.00000
    212       0.1206      0.00000
    213       0.2377      0.00000

 k-point     1 :       0.0000    0.0000    0.0000
  band No.  band energies     occupation
    208      -4.2466      2.00000
    209      -4.2295      2.00000
    210      -4.1888      2.00000
    211      -1.2466      0.00000
    212      -0.6659      0.00000
    213      -0.3264      0.00000
    214      -0.2372      0.00000
```

| Edge on that mesh | r²SCAN+rVV10 (eV) | HSE06 (eV) | Shift (eV) |
|---|---|---|---|
| Valence top | −3.212 | −4.003 | −0.791 |
| Conduction bottom | −1.707 | −1.247 | +0.460 |

With those shifts E_v = −3.155 + (−0.791) = −3.946 eV, and the gap is −1.710 + (0.460) − (−3.946) = 2.70 eV. All Fermi levels and transition levels below are measured from this E_v. The defects' own energies stay those of r²SCAN+rVV10. Spin–orbit coupling is left out.

A charged defect is screened by both the electrons and the relaxed ions, so its correction needs the static permittivity.

The tensor is the one that DFT gave for this polymorph's dielectric response, and its principal values are 5.4, 6.2 and 7.3.

| Static permittivity | x | y | z |
|---|---|---|---|
| x | 6.21 | 0.00 | 0.00 |
| y | 0.00 | 5.38 | 0.00 |
| z | 0.00 | 0.00 | 7.28 |

### The chemical potentials

The potentials must add up to the crystal's energy, and mustn't be so high that another phase would grow instead. From the competing phases that the structure search had relaxed in its learned potential, those that bound this region were picked, with the pure elements, and calculated with the supercells' settings. Each takes the form that that potential puts lowest at 0 K, or a nearly equal one, so molecular elements are solids or lone molecules with no thermal energy. A phase whose cell had already been relaxed in DFT, for the crystal's stability, keeps that cell, and only its atoms move.

VASP's last line for each phase is this, with the cell that it's for.

```
Xe1             1 F= -.23523817E+02 E0= -.23523817E+02  d E =-.166994E-30
F4              1 F= -.11426469E+02 E0= -.11426469E+02  d E =-.148604E-58
Hg3             1 F= -.14717352E+03 E0= -.14717214E+03  d E =-.275045E-02
Hg1F2           1 F= -.59573662E+02 E0= -.59573662E+02  d E =-.109652E-14
F2Xe1           1 F= -.30726563E+02 E0= -.30726563E+02  d E =-.130084E-49
Xe2F8           1 F= -.74906036E+02 E0= -.74906036E+02  d E =-.145613E-13
```

A phase's energy is its E0 over its atoms, and its formation energy is that less the pure elements' in the same proportions. For the crystal that is −13.4293 − (0.1111 × (−49.0574) + 0.2222 × (−23.5238) + 0.6667 × (−2.8566)) = −0.847 eV per atom.

| Phase | Space group | Energy (eV/atom) | Formation energy (eV/atom) | In the learned potential | Source | Wall time |
|---|---|---|---|---|---|---|
| Xe | Fm-3m | −23.5238 | 0.000 | 0.000 | DFT | 22 s on 16 CPU cores, with the cell held |
| F | C2/c | −2.8566 | 0.000 | 0.000 | DFT | 4 min on 16 CPU cores, with the cell's relaxation |
| Hg | P-1 | −49.0574 | 0.000 | 0.000 | DFT | 15 min on 16 CPU cores, with the cell's relaxation |
| HgF₂ | Fm-3m | −19.8579 | −1.601 | −1.509 | DFT | 1 min on 16 CPU cores, with the cell's relaxation |
| XeF₂ | I4/mmm | −10.2422 | −0.497 | −0.496 | DFT | 52 s on 16 CPU cores, with the cell held |
| XeF₄ | P2_1/c | −7.4906 | −0.501 | −0.511 | DFT | 7 min on 60 CPU cores, with the cell's relaxation |
| HgXe₂F₆ | Pm | −13.4293 | −0.847 |  | DFT |  |

With these settings the crystal lies 18 meV per atom above a mixture of HgF₂ and XeF₂, so no chemical potentials make it stable. A choice has to be made, and the one made here is to raise every other phase by those 18 meV per atom. The crystal then just touches that mixture, and the potentials can move only as far as the mixture's own can. This describes a metastable crystal that is kept from splitting, and a potential can exceed its pure element's by that much.

Writing Δμ for a potential less the pure element's, the crystal requires 0.1111 Δμ(Hg) + 0.2222 Δμ(Xe) + 0.6667 Δμ(F) = −0.847 eV. The region's corners are these, in eV.

| Δμ(Hg) | Δμ(Xe) | Δμ(F) | Phases that it touches |
|---|---|---|---|
| −3.77 | −0.46 | −0.49 | HgF₂, XeF₂, XeF₄ |
| −3.30 | 0.02 | −0.73 | Xe, HgF₂, XeF₂ |

Two conditions are followed in full, each the mean of the corners at one extreme. F-rich, where the crystal touches HgF₂, XeF₂ and XeF₄, has Δμ = −3.77 eV for Hg, −0.46 eV for Xe and −0.49 eV for F. F-poor, where the crystal touches Xe, HgF₂ and XeF₂, has Δμ = −3.30 eV for Hg, 0.02 eV for Xe and −0.73 eV for F.

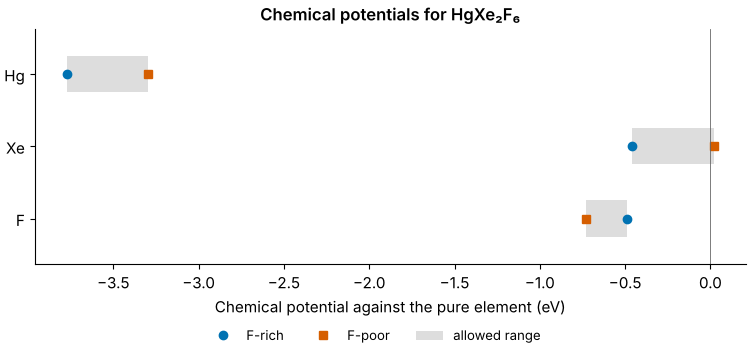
The range over which each element's chemical potential can vary, and its values under the two conditions that are used. The ranges aren't independent, since the potentials must add up to the crystal's own energy.

### Choosing each defect's site

The small cell has 54 distinct sites, and the widest corners of the atoms' Voronoi cells give 8 distinct voids. Its vectors are (3.984, 0.000, −0.001), (0.000, 4.188, 0.000) and (−0.021, 0.000, 58.700) Å.

| Site | Fractional coordinates | In the small cell | Nearest atom (Å) |
|---|---|---|---|
| Hg1 | 0.366 0.000 0.874 | 1 |  |
| Hg2 | 0.858 0.500 0.920 | 1 |  |
| Hg3 | 0.864 0.500 0.737 | 1 |  |
| Hg4 | 0.364 0.000 0.783 | 1 |  |
| Hg5 | 0.865 0.500 0.828 | 1 |  |
| Hg6 | 0.355 0.000 0.691 | 1 |  |
| Xe1 | 0.069 0.500 0.396 | 1 |  |
| Xe2 | 0.569 0.000 0.456 | 1 |  |
| Xe3 | 0.587 0.000 0.974 | 1 |  |
| Xe4 | 0.577 0.000 0.215 | 1 |  |
| Xe5 | 0.075 0.500 0.275 | 1 |  |
| Xe6 | 0.572 0.000 0.336 | 1 |  |
| Xe7 | 0.078 0.500 0.035 | 1 |  |
| Xe8 | 0.576 0.000 0.095 | 1 |  |
| Xe9 | 0.077 0.500 0.155 | 1 |  |
| Xe10 | 0.069 0.500 0.516 | 1 |  |
| Xe11 | 0.575 0.000 0.576 | 1 |  |
| Xe12 | 0.084 0.500 0.637 | 1 |  |
| F1 | 0.070 0.500 0.361 | 1 |  |
| F2 | 0.569 0.000 0.370 | 1 |  |
| F3 | 0.568 0.000 0.422 | 1 |  |
| F4 | 0.068 0.500 0.430 | 1 |  |
| F5 | 0.069 0.500 0.482 | 1 |  |
| F6 | 0.567 0.000 0.490 | 1 |  |
| F7 | 0.577 0.000 0.181 | 1 |  |
| F8 | 0.077 0.500 0.189 | 1 |  |
| F9 | 0.076 0.500 0.241 | 1 |  |
| F10 | 0.577 0.000 0.250 | 1 |  |
| F11 | 0.573 0.000 0.301 | 1 |  |
| F12 | 0.073 0.500 0.310 | 1 |  |
| F13 | 0.081 0.500 0.000 | 1 |  |
| F14 | 0.576 0.000 0.009 | 1 |  |
| F15 | 0.575 0.000 0.060 | 1 |  |
| F16 | 0.075 0.500 0.069 | 1 |  |
| F17 | 0.075 0.500 0.121 | 1 |  |
| F18 | 0.576 0.000 0.129 | 1 |  |
| F19 | 0.781 0.000 0.851 | 1 |  |
| F20 | 0.283 0.500 0.852 | 1 |  |
| F21 | 0.450 0.500 0.897 | 1 |  |
| F22 | 0.943 0.000 0.896 | 1 |  |
| F23 | 0.612 0.000 0.940 | 1 |  |
| F24 | 0.170 0.500 0.947 | 1 |  |
| F25 | 0.440 0.500 0.715 | 1 |  |
| F26 | 0.947 0.000 0.714 | 1 |  |
| F27 | 0.782 0.000 0.760 | 1 |  |
| F28 | 0.279 0.500 0.760 | 1 |  |
| F29 | 0.443 0.500 0.806 | 1 |  |
| F30 | 0.943 0.000 0.805 | 1 |  |
| F31 | 0.571 0.000 0.542 | 1 |  |
| F32 | 0.071 0.500 0.551 | 1 |  |
| F33 | 0.075 0.500 0.602 | 1 |  |
| F34 | 0.578 0.000 0.611 | 1 |  |
| F35 | 0.667 0.000 0.664 | 1 |  |
| F36 | 0.108 0.500 0.671 | 1 |  |
| void 1 | 0.167 0.000 0.648 | 1 | 2.21 |
| void 2 | 0.671 0.500 0.963 | 1 | 2.21 |
| void 3 | 0.281 0.972 0.743 | 1 | 2.21 |
| void 4 | 0.783 0.528 0.867 | 1 | 2.2 |
| void 5 | 0.447 0.982 0.730 | 1 | 2.2 |
| void 6 | 0.950 0.482 0.881 | 1 | 2.2 |
| void 7 | 0.281 0.028 0.835 | 1 | 2.2 |
| void 8 | 0.779 0.528 0.776 | 1 | 2.2 |

Every vacancy, interstitial and antisite was first relaxed, shaken and neutral, in the potential PET-MAD, with the far atoms held, and the lowest site of each kind went on to DFT. Cations and anions were put on one another's sites only where their electronegativities are close. Such a potential knows no charge states, so a charged defect may prefer another site. The table gives the energy that it returned for each, in eV, with a star where the relaxation hadn't ended. The perfect supercell's was −260.493.

| Defect | Sites | Chosen |
|---|---|---|
| Hg vacancy | Hg1 −254.898*; Hg2 −254.917; Hg3 −254.719; Hg4 −254.678; Hg5 −254.733*; Hg6 −254.887* | Hg2 |
| Hg interstitial | void 1 −259.781*; void 2 −259.803*; void 3 −259.667; void 4 −259.687*; void 5 −259.645; void 6 −259.639*; void 7 −259.739*; void 8 −259.729* | void 2 |
| Hg-on-Xe antisite | Xe1 −263.603; Xe2 −263.611; Xe3 −263.845*; Xe4 −263.603; Xe5 −263.601; Xe6 −263.603; Xe7 −263.619; Xe8 −263.628; Xe9 −263.609; Xe10 −263.628; Xe11 −263.620; Xe12 −263.849* | Xe12 |
| Xe vacancy | Xe1 −256.994; Xe2 −256.999; Xe3 −257.798; Xe4 −256.994; Xe5 −256.991; Xe6 −256.991; Xe7 −257.418*; Xe8 −257.049; Xe9 −257.000; Xe10 −257.045; Xe11 −257.166*; Xe12 −257.801 | Xe12 |
| Xe interstitial | void 1 −256.836*; void 2 −256.906*; void 3 −256.072*; void 4 −256.042*; void 5 −256.389*; void 6 −256.557*; void 7 −256.712*; void 8 −256.702* | void 2 |
| Xe-on-Hg antisite | Hg1 −255.940; Hg2 −256.596; Hg3 −255.939; Hg4 −255.884; Hg5 −255.887; Hg6 −256.601 | Hg6 |
| F vacancy | F1 −255.959; F2 −255.951; F3 −255.959; F4 −255.946; F5 −255.966; F6 −255.939; F7 −255.954; F8 −255.951; F9 −255.957; F10 −255.952; F11 −255.959; F12 −255.952; F13 −255.944; F14 −256.203; F15 −255.925; F16 −255.953; F17 −255.947; F18 −255.958; F19 −255.987; F20 −255.969; F21 −255.762; F22 −256.027; F23 −255.984; F24 −256.266; F25 −256.040; F26 −256.171*; F27 −255.981; F28 −255.990; F29 −255.965; F30 −255.964; F31 −255.960; F32 −255.916; F33 −256.202; F34 −255.939; F35 −256.301; F36 −255.976 | F35 |
| F interstitial | void 1 −261.858; void 2 −262.128*; void 3 −262.631*; void 4 −262.572*; void 5 −262.541*; void 6 −262.597*; void 7 −262.609*; void 8 −262.601* | void 3 |

Together these 96 relaxations took 7 min of wall time on 60 CPU cores.

### How a charged supercell is read

A charged supercell has a neutralising background, and its charge meets its own images. The correction is that of Kumagai and Oba: the energy of a point charge's lattice in the permittivity above is taken away, and so is q times the constant by which the potential at the far atoms differs from that point charge's. The scatter about that constant, to which strain, shifted layers and any carrier held far from the defect also add, goes into the error bar. One thing is added to their method. A host atom whose potential misses the far atoms' median by over 1.5 V, and five times their median miss, has usually changed its charge or its bonds. So it and its nearest neighbours aren't counted among the far atoms.

Each defect's orbitals are measured from the perfect supercell's highest filled level, −3.318 eV, after aligning the two cells' mean potentials. Those well inside its gap, which ends at 2.37 eV on this scale, are listed, with the last filled and first empty ones. That highest level isn't E_v, since the supercell's one k-point misses the true band edges. In the same functional those lie at 0.16 and 1.61 eV on this scale. Atoms are numbered as in each supercell.

An orbital spans 1/Σw² atoms, where w are its shares in the atoms' spheres. The perfect supercell's highest filled and lowest empty orbitals span 20.2 and 25.1. A carrier counts as gone to a band if its orbital spans over 40% as many atoms as that band's, and lies no more than 0.35 eV into the gap from it. If the orbital closely resembles the band's own, twice that depth is allowed. An orbital that spans at most 12 atoms, and is centred within 3.2 Å of the defect, always counts as the defect's own. So does one that is mostly on a single ion, or whose band's edge is itself a level of single ions.

### The defects, one by one

Each energy's error bar adds these in quadrature, in this order: its change with the second sampling of k, the charge times the scatter of the far atoms' potentials, and the energy that the optimiser still expected to gain, or that of the last three steps where a large force was left. The sum goes up to the next 0.01 eV, unless it's within 0.003 eV of the one below, and is never under 0.01 eV. In VASP's lines F is the free energy and E0 the energy without smearing, which is the one used, and the count of steps starts again whenever the program did. Each defect's first charges were guessed from its ions' nominal charges or valence electrons, and go up to three steps towards neutral or just past it. The cheaper defects at least got a further charge where the last had a half-filled level or lost a carrier to a band, and some a second start where two charges had relaxed to different structures. A transition level's error bar is found in the same way, from the difference of its two states' changes with k and from their other parts, over the change of charge.

The nominal charges, +2 for Hg, +2 for Xe and −1 for F, balance the formula and choose the charges and dopants that are tried. They needn't be the ions' real ones.

#### The Hg interstitial, from void 2

##### Charge 0

VASP printed this energy after each step of the relaxation, in eV, and then these last iterations.

```
   1 F= -.14963297E+04 E0= -.14963297E+04  d E =-.713317E-22
   1 F= -.14965547E+04 E0= -.14965547E+04  d E =-.799198E-13
   1 F= -.14966772E+04 E0= -.14966772E+04  d E =-.485032E-14
   1 F= -.14967994E+04 E0= -.14967994E+04  d E =-.223052E-28
   1 F= -.14968425E+04 E0= -.14968425E+04  d E =-.346575E-19
   1 F= -.14968722E+04 E0= -.14968722E+04  d E =-.783315E-15
   1 F= -.14968898E+04 E0= -.14968898E+04  d E =-.239730E-15
   1 F= -.14968946E+04 E0= -.14968946E+04  d E =-.768454E-25
   1 F= -.14968424E+04 E0= -.14968424E+04  d E =-.376607E-22
   1 F= -.14969191E+04 E0= -.14969191E+04  d E =-.577566E-27
   1 F= -.14969015E+04 E0= -.14969015E+04  d E =-.519192E-15
   1 F= -.14969384E+04 E0= -.14969384E+04  d E =-.172985E-26
   1 F= -.14969160E+04 E0= -.14969160E+04  d E =-.375051E-15
   1 F= -.14969585E+04 E0= -.14969585E+04  d E =-.824196E-26
   1 F= -.14969582E+04 E0= -.14969582E+04  d E =-.141062E-33
   1 F= -.14969672E+04 E0= -.14969672E+04  d E =-.493314E-30
   1 F= -.14969716E+04 E0= -.14969716E+04  d E =-.587587E-17
   1 F= -.14969887E+04 E0= -.14969887E+04  d E =-.530406E-15
   1 F= -.14970036E+04 E0= -.14970036E+04  d E =-.388583E-13
   1 F= -.14969836E+04 E0= -.14969836E+04  d E =-.174179E-36
   1 F= -.14969865E+04 E0= -.14969865E+04  d E =-.196307E-23
   1 F= -.14969916E+04 E0= -.14969916E+04  d E =-.386928E-13
   1 F= -.14970442E+04 E0= -.14970442E+04  d E =-.373100E-37
   1 F= -.14969817E+04 E0= -.14969817E+04  d E =-.131783E-14
   1 F= -.14970251E+04 E0= -.14970251E+04  d E =-.355592E-27
   1 F= -.14970198E+04 E0= -.14970198E+04  d E =-.102522E-26
   1 F= -.14970205E+04 E0= -.14970205E+04  d E =-.875216E-28
   1 F= -.14970128E+04 E0= -.14970128E+04  d E =-.418860E-16
   1 F= -.14970182E+04 E0= -.14970182E+04  d E =-.342521E-23
   1 F= -.14970157E+04 E0= -.14970157E+04  d E =-.952894E-32
   1 F= -.14970049E+04 E0= -.14970049E+04  d E =-.122294E-28

       N       E                     dE             d eps       ncg     rms          rms(c)
DAV:   1    -0.149700476371E+04   -0.14970E+04   -0.37202E-03   570   0.203E-01    0.388E-02
DAV:   2    -0.149700482077E+04   -0.57064E-04   -0.55974E-04   510   0.140E-01    0.433E-02
DAV:   3    -0.149700485445E+04   -0.33674E-04   -0.32509E-04   540   0.928E-02
   1 F= -.14970049E+04 E0= -.14970049E+04  d E =-.122294E-28

  free  energy   TOTEN  =     -1497.00485445 eV
  energy  without entropy=    -1497.00485445  energy(sigma->0) =    -1497.00485445
```

It has 2 electrons more than the nominal charges would give. It started from PET-MAD's structure, slightly shaken. In 31 steps F fell by 0.68 eV, E0 ended at −1497.0049 eV, and the largest force ended at 0.246 eV/Å. Its electrons are even in number, and this run had no unpaired spins. The last 24 of those steps, a run of their own, and the second sampling of k took 140 min of wall time on 60 CPU cores.

Its atoms are F 1 to 72, Xe 73 to 96 and Hg 97 to 109. These are the relaxed atoms nearest to the defect, and any others that moved far.

| Atom | From the defect (Å) | Offset x, y, z (Å) | Moved (Å) |
|---|---|---|---|
| Hg109 (the defect's) | 0.00 | 0.00 0.00 0.00 |  |
| F24 | 2.28 | 1.97 0.61 −0.98 | 0.39 |
| F59 | 2.29 | −0.21 −1.02 −2.04 | 0.72 |
| F60 | 2.31 | −1.84 1.09 −0.87 | 0.37 |
| Xe87 | 2.66 | −0.15 −2.41 1.13 | 1.21 |
| F13 | 2.68 | 1.58 0.22 2.15 | 0.75 |
| F49 | 2.70 | −1.59 0.56 2.11 | 0.36 |
| Xe75 | 2.90 | 0.09 2.82 0.67 | 0.07 |
| Hg104 | 3.25 | 1.05 0.94 −2.93 | 0.40 |
| F23 | 3.27 | 0.24 2.93 −1.44 | 0.14 |
| F50 | 3.67 | −0.23 −1.25 3.45 | 0.84 |
| F14 | 3.89 | 0.07 2.81 2.70 | 0.06 |
| Hg98 | 4.15 | −3.02 1.10 −2.62 | 0.36 |
| F57 | 4.24 | −0.99 1.00 −4.00 | 0.48 |
| F58 | 4.49 | 1.24 −1.04 −4.19 | 0.40 |
| Xe79 | 4.65 | 1.81 0.45 4.26 | 0.40 |
| F51 | 5.99 | −0.17 −1.12 5.88 | 0.39 |
| F52 | 6.71 | −2.38 0.93 6.20 | 0.45 |

These pairs are much closer than any of their kind in the perfect crystal: Xe–Hg at 2.66 Å, Xe–Hg at 2.90 Å, Xe–Xe at 3.19 Å and Hg–Hg at 3.25 Å.

VASP's levels round the last filled one were these, in eV.

```
 k-point     1 :       0.2300   -0.2300   -0.4580
  band No.  band energies     occupation
    421      -3.2947      2.00000
    422      -3.2128      2.00000
    423      -3.0501      2.00000
    424      -2.3618      2.00000
    425      -2.0962      2.00000
    426      -1.8212      2.00000
    427      -1.4281      0.00000
    428      -1.1433      0.00000
    429      -0.7764      0.00000
    430      -0.4862      0.00000
    431      -0.2497      0.00000
    432      -0.1947      0.00000
```

The mean potential at the atoms differs from the perfect cell's so that −0.093 eV is added to each, and the perfect cell's highest filled level, −3.318 eV, is taken away. The shares are from VASP's projections on the atoms.

| Band | Level (eV) | Filling | Atoms spanned | Largest shares |
|---|---|---|---|---|
| 423 | 0.18 | 1.00 | 12.9 | Xe92 16%, Xe81 11%, Xe93 11% |
| 424 | 0.86 | 1.00 | 1.5 | F50 83%, Xe79 3%, Xe91 3% |
| 425 | 1.13 | 1.00 | 2 | F50 68%, Xe79 14%, Xe91 10% |
| 426 | 1.40 | 1.00 | 2.2 | F50 65%, Xe87 11%, Xe91 9% |
| 427 | 1.80 | 0.00 | 21.3 | Xe75 12%, Hg103 7%, Hg97 6% |
| 428 | 2.08 | 0.00 | 7.4 | Xe75 32%, F14 13%, F23 10% |

E_defect − E_perfect = −1497.0049 − (−1448.4175) = −48.587 eV.

With the second sampling of k the same atoms gave this.

```
   1 F= -.14981917E+04 E0= -.14981917E+04  d E =-.134221E-31
```

There the difference is −1498.1917 − (−1450.1650) = −48.027 eV. The error bar is √(0.561² + 0.045²), which is rounded to 0.56 eV.

Against the pure elements, with E_F = 0, E_f = −48.587 − (−49.057) = 0.47 ± 0.56 eV. It becomes 0.47 − (−3.77) = 4.24 eV when F-rich and 0.47 − (−3.30) = 3.77 eV when F-poor.

#### The Hg-on-Xe antisite, on site Xe12

##### Charge 0

VASP printed this energy after each step of the relaxation, in eV, and then these last iterations.

```
   1 F= -.14768616E+04 E0= -.14768616E+04  d E =-.522448E-25
   1 F= -.14769207E+04 E0= -.14769207E+04  d E =-.376430E-21
   1 F= -.14769803E+04 E0= -.14769803E+04  d E =-.209731E-25
   1 F= -.14770010E+04 E0= -.14770010E+04  d E =-.110213E-32
   1 F= -.14770464E+04 E0= -.14770464E+04  d E =-.718820E-26
   1 F= -.14770236E+04 E0= -.14770236E+04  d E =-.511071E-27
   1 F= -.14770910E+04 E0= -.14770910E+04  d E =-.207580E-31
   1 F= -.14770187E+04 E0= -.14770187E+04  d E =-.152993E-14
   1 F= -.14771110E+04 E0= -.14771110E+04  d E =-.467773E-12
   1 F= -.14771083E+04 E0= -.14771083E+04  d E =-.637834E-25
   1 F= -.14771054E+04 E0= -.14771054E+04  d E =-.530329E-34
   1 F= -.14771058E+04 E0= -.14771058E+04  d E =-.465603E-15
   1 F= -.14771334E+04 E0= -.14771334E+04  d E =-.120910E-19
   1 F= -.14771221E+04 E0= -.14771221E+04  d E =-.625044E-35
   1 F= -.14771365E+04 E0= -.14771365E+04  d E =-.153395E-13
   1 F= -.14771351E+04 E0= -.14771351E+04  d E =-.234983E-25
   1 F= -.14771528E+04 E0= -.14771528E+04  d E =-.193308E-25
   1 F= -.14771529E+04 E0= -.14771529E+04  d E =-.523452E-13
   1 F= -.14771352E+04 E0= -.14771352E+04  d E =-.147714E+04
   2 F= -.14772237E+04 E0= -.14772237E+04  d E =-.147722E+04
   3 F= -.14770714E+04 E0= -.14770714E+04  d E =-.147707E+04
   4 F= -.14771779E+04 E0= -.14771779E+04  d E =-.147718E+04
   5 F= -.14770140E+04 E0= -.14770140E+04  d E =-.147701E+04
   6 F= -.14771508E+04 E0= -.14771508E+04  d E =-.147715E+04
   7 F= -.14771723E+04 E0= -.14771723E+04  d E =-.147717E+04
   8 F= -.14771612E+04 E0= -.14771612E+04  d E =-.147716E+04
   9 F= -.14771800E+04 E0= -.14771800E+04  d E =-.147718E+04
  10 F= -.14771438E+04 E0= -.14771438E+04  d E =-.147714E+04
  11 F= -.14771872E+04 E0= -.14771872E+04  d E =-.147719E+04
  12 F= -.14771597E+04 E0= -.14771597E+04  d E =-.147716E+04
   1 F= -.14771820E+04 E0= -.14771820E+04  d E =-.411155E-19
   1 F= -.14771618E+04 E0= -.14771618E+04  d E =-.289255E-12

       N       E                     dE             d eps       ncg     rms          rms(c)
DAV:   1    -0.147716172149E+04   -0.14772E+04   -0.10571E-03   472   0.148E-01    0.341E-02
DAV:   2    -0.147716178374E+04   -0.62247E-04   -0.57526E-04   496   0.112E-01    0.364E-02
DAV:   3    -0.147716181269E+04   -0.28957E-04   -0.29167E-04   496   0.862E-02
   1 F= -.14771618E+04 E0= -.14771618E+04  d E =-.289255E-12

  free  energy   TOTEN  =     -1477.16181269 eV
  energy  without entropy=    -1477.16181269  energy(sigma->0) =    -1477.16181269
```

At this charge every ion could keep its nominal one. It started from PET-MAD's structure, slightly shaken. In 32 steps F fell by 0.30 eV, E0 ended at −1477.1618 eV, and the largest force ended at 0.273 eV/Å. The relaxation hadn't ended, with about 0.07 eV still to gain, so the energy is an upper bound. Its electrons are even in number, and this run had no unpaired spins. The last 15 of those steps, a run of their own, and the second sampling of k took 100 min of wall time on 16 CPU cores.

Its atoms are F 1 to 72, Xe 73 to 95 and Hg 96 to 108. These are the relaxed atoms nearest to the defect, and any others that moved far.

| Atom | From the defect (Å) | Offset x, y, z (Å) | Moved (Å) |
|---|---|---|---|
| Hg102 (the defect's) | 0.00 | 0.00 0.00 0.00 | 0.30 |
| F69 | 2.02 | −0.80 0.00 −1.85 | 1.10 |
| F72 | 2.08 | 1.27 0.01 1.64 | 1.03 |
| F35 | 2.46 | −1.06 −1.63 1.51 | 0.58 |
| F71 | 2.47 | −1.09 1.63 1.51 | 0.65 |
| F34 | 2.76 | 1.66 1.75 −1.34 | 0.76 |
| F70 | 2.76 | 1.64 −1.77 −1.35 | 0.70 |
| Hg108 | 3.93 | 1.49 −2.05 3.00 | 0.22 |
| Xe84 | 3.94 | −3.94 −0.02 0.07 | 0.29 |
| Hg101 | 3.95 | 1.50 2.08 3.00 | 0.23 |
| Xe83 | 4.32 | 1.82 1.94 −3.40 | 0.50 |
| Xe95 | 4.34 | 1.81 −1.98 −3.41 | 0.45 |
| F36 | 4.41 | −3.85 0.00 2.15 | 0.23 |
| F33 | 4.44 | 3.97 −0.02 −1.98 | 0.32 |
| F68 | 4.97 | −0.12 0.00 −4.97 | 0.34 |
| F31 | 6.15 | 1.97 2.06 −5.45 | 0.33 |

VASP's levels round the last filled one were these, in eV.

```
 k-point     1 :       0.2300   -0.2300   -0.4580
  band No.  band energies     occupation
    417      -3.5337      2.00000
    418      -3.5287      2.00000
    419      -3.4603      2.00000
    420      -3.4466      2.00000
    421      -3.4366      2.00000
    422      -3.2346      2.00000
    423      -1.0245      0.00000
    424      -0.6544      0.00000
    425      -0.4102      0.00000
    426      -0.3647      0.00000
    427      -0.3222      0.00000
    428      -0.2700      0.00000
```

The mean potential at the atoms differs from the perfect cell's so that −0.030 eV is added to each, and the perfect cell's highest filled level, −3.318 eV, is taken away. The shares are from VASP's projections on the atoms.

| Band | Level (eV) | Filling | Atoms spanned | Largest shares |
|---|---|---|---|---|
| 422 | 0.05 | 1.00 | 10.9 | Hg102 15%, Hg101 12%, Hg108 12% |
| 423 | 2.26 | 0.00 | 23.5 | Hg100 8%, Hg107 8%, Hg106 8% |

E_defect − E_perfect = −1477.1618 − (−1448.4175) = −28.744 eV.

With the second sampling of k the same atoms gave this.

```
   1 F= -.14787960E+04 E0= -.14787960E+04  d E =-.171120E-15
```

There the difference is −1478.7960 − (−1450.1650) = −28.631 eV. The error bar is √(0.113² + 0.068²), which is rounded to 0.13 eV.

Against the pure elements, with E_F = 0, E_f = −28.744 − (−49.057) + (−23.524) = −3.21 ± 0.13 eV. It becomes −3.21 − (−3.77) + (−0.46) = 0.10 eV when F-rich and −3.21 − (−3.30) + (0.02) = 0.10 eV when F-poor.

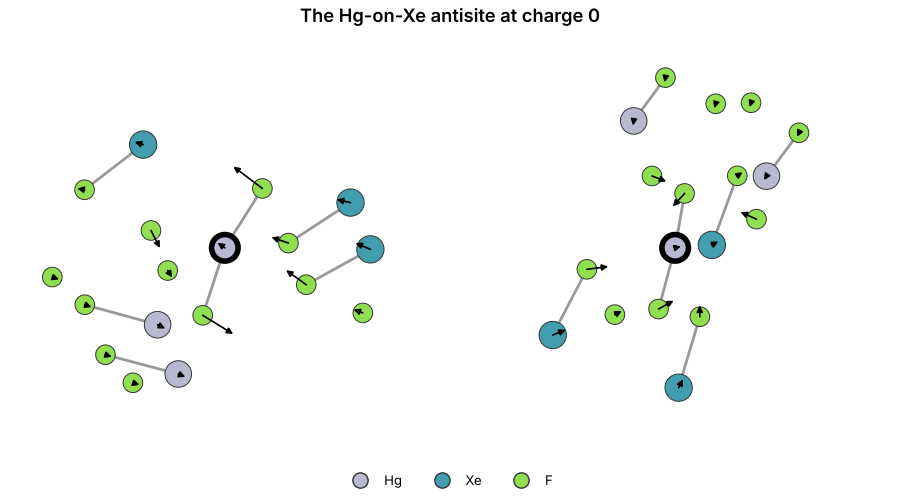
The relaxed atoms within 5.0 Å of the Hg-on-Xe antisite at charge 0, in two views. The defect's own atom has a thick black ring. An arrow starts at an atom's new place and shows the move that brought it there, at true scale, where that is over 0.1 Å.

##### Its transition levels

Only charge 0 counts as a state of its own, so no level is found.

#### The Xe vacancy, on site Xe12

##### Charge 0

VASP printed this energy after each step of the relaxation, in eV, and then these last iterations.

```
   1 F= -.14213069E+04 E0= -.14213047E+04  d E =-.432418E-02  mag=     1.9082
   1 F= -.14220099E+04 E0= -.14220083E+04  d E =-.142201E+04  mag=     2.0000
   2 F= -.14222443E+04 E0= -.14222424E+04  d E =-.142224E+04  mag=     2.0000
   3 F= -.14222267E+04 E0= -.14222254E+04  d E =-.142223E+04  mag=     2.0000
   4 F= -.14221028E+04 E0= -.14221019E+04  d E =-.142210E+04  mag=     2.0000
   5 F= -.14223702E+04 E0= -.14223693E+04  d E =-.142237E+04  mag=     2.0000
   6 F= -.14222024E+04 E0= -.14222023E+04  d E =-.142220E+04  mag=     2.0000
   7 F= -.14224780E+04 E0= -.14224770E+04  d E =-.142248E+04  mag=     2.0000
   8 F= -.14225018E+04 E0= -.14225008E+04  d E =-.142250E+04  mag=     1.9994
   9 F= -.14225923E+04 E0= -.14225913E+04  d E =-.142259E+04  mag=     1.9993
  10 F= -.14225917E+04 E0= -.14225911E+04  d E =-.142259E+04  mag=     1.9990
  11 F= -.14224973E+04 E0= -.14224968E+04  d E =-.142250E+04  mag=     1.9863
  12 F= -.14226697E+04 E0= -.14226691E+04  d E =-.142267E+04  mag=     1.9900
  13 F= -.14227044E+04 E0= -.14227040E+04  d E =-.142270E+04  mag=     1.9869
  14 F= -.14227239E+04 E0= -.14227235E+04  d E =-.142272E+04  mag=     1.9814
  15 F= -.14227812E+04 E0= -.14227812E+04  d E =-.142278E+04  mag=     2.0000
  16 F= -.14228277E+04 E0= -.14228277E+04  d E =-.142283E+04  mag=     2.0000
  17 F= -.14228437E+04 E0= -.14228437E+04  d E =-.142284E+04  mag=     2.0000
  18 F= -.14228809E+04 E0= -.14228809E+04  d E =-.142288E+04  mag=     2.0000
  19 F= -.14228954E+04 E0= -.14228954E+04  d E =-.142290E+04  mag=     2.0000
  20 F= -.14229267E+04 E0= -.14229267E+04  d E =-.142293E+04  mag=     2.0000
  21 F= -.14229375E+04 E0= -.14229375E+04  d E =-.142294E+04  mag=     2.0000
  22 F= -.14229655E+04 E0= -.14229655E+04  d E =-.142297E+04  mag=     2.0000
  23 F= -.14229165E+04 E0= -.14229165E+04  d E =-.142292E+04  mag=     2.0000
  24 F= -.14230142E+04 E0= -.14230142E+04  d E =-.142301E+04  mag=     2.0000
  25 F= -.14229643E+04 E0= -.14229643E+04  d E =-.142296E+04  mag=     2.0000
  26 F= -.14230345E+04 E0= -.14230345E+04  d E =-.142303E+04  mag=     2.0000
  27 F= -.14230397E+04 E0= -.14230397E+04  d E =-.142304E+04  mag=     2.0000
  28 F= -.14229777E+04 E0= -.14229777E+04  d E =-.142298E+04  mag=     2.0000
  29 F= -.14230492E+04 E0= -.14230492E+04  d E =-.142305E+04  mag=     2.0000
  30 F= -.14230367E+04 E0= -.14230367E+04  d E =-.142304E+04  mag=     2.0000
  31 F= -.14230588E+04 E0= -.14230588E+04  d E =-.142306E+04  mag=     2.0000
  32 F= -.14230101E+04 E0= -.14230101E+04  d E =-.142301E+04  mag=     2.0000
  33 F= -.14230758E+04 E0= -.14230758E+04  d E =-.142308E+04  mag=     2.0000
  34 F= -.14230484E+04 E0= -.14230484E+04  d E =-.142305E+04  mag=     2.0000
  35 F= -.14230868E+04 E0= -.14230868E+04  d E =-.142309E+04  mag=     2.0000
  36 F= -.14230672E+04 E0= -.14230672E+04  d E =-.142307E+04  mag=     2.0000
  37 F= -.14230811E+04 E0= -.14230811E+04  d E =-.142308E+04  mag=     2.0000
  38 F= -.14230227E+04 E0= -.14230227E+04  d E =-.142302E+04  mag=     2.0000
  39 F= -.14230931E+04 E0= -.14230931E+04  d E =-.142309E+04  mag=     2.0000
  40 F= -.14230812E+04 E0= -.14230812E+04  d E =-.142308E+04  mag=     2.0000
   1 F= -.14230820E+04 E0= -.14230820E+04  d E =-.188483E-29  mag=     2.0000
   1 F= -.14230818E+04 E0= -.14230818E+04  d E =-.647940E-28  mag=     2.0000
   1 F= -.14230116E+04 E0= -.14230116E+04  d E =-.142301E+04  mag=     2.0000
   2 F= -.14231066E+04 E0= -.14231066E+04  d E =-.142311E+04  mag=     2.0000
   3 F= -.14230929E+04 E0= -.14230929E+04  d E =-.142309E+04  mag=     2.0000
   4 F= -.14231043E+04 E0= -.14231043E+04  d E =-.142310E+04  mag=     2.0000
   5 F= -.14230151E+04 E0= -.14230151E+04  d E =-.142302E+04  mag=     2.0000
   6 F= -.14231180E+04 E0= -.14231180E+04  d E =-.142312E+04  mag=     2.0000
   7 F= -.14231058E+04 E0= -.14231058E+04  d E =-.142311E+04  mag=     2.0000
   8 F= -.14231120E+04 E0= -.14231120E+04  d E =-.142311E+04  mag=     2.0000
   9 F= -.14230573E+04 E0= -.14230573E+04  d E =-.142306E+04  mag=     2.0000
  10 F= -.14231369E+04 E0= -.14231369E+04  d E =-.142314E+04  mag=     2.0000
  11 F= -.14231090E+04 E0= -.14231090E+04  d E =-.142311E+04  mag=     2.0000
  12 F= -.14231480E+04 E0= -.14231480E+04  d E =-.142315E+04  mag=     2.0000
  13 F= -.14231356E+04 E0= -.14231356E+04  d E =-.142314E+04  mag=     2.0000
  14 F= -.14231297E+04 E0= -.14231297E+04  d E =-.142313E+04  mag=     2.0000
  15 F= -.14230374E+04 E0= -.14230374E+04  d E =-.142304E+04  mag=     2.0000
  16 F= -.14231439E+04 E0= -.14231439E+04  d E =-.142314E+04  mag=     2.0000
  17 F= -.14231190E+04 E0= -.14231190E+04  d E =-.142312E+04  mag=     2.0000
  18 F= -.14231576E+04 E0= -.14231576E+04  d E =-.142316E+04  mag=     2.0000
  19 F= -.14231414E+04 E0= -.14231414E+04  d E =-.142314E+04  mag=     2.0000
  20 F= -.14231534E+04 E0= -.14231534E+04  d E =-.142315E+04  mag=     2.0000
  21 F= -.14230653E+04 E0= -.14230653E+04  d E =-.142307E+04  mag=     2.0000
  22 F= -.14231520E+04 E0= -.14231520E+04  d E =-.142315E+04  mag=     2.0000
  23 F= -.14231537E+04 E0= -.14231537E+04  d E =-.142315E+04  mag=     2.0000
  24 F= -.14231172E+04 E0= -.14231172E+04  d E =-.142312E+04  mag=     2.0000
  25 F= -.14231649E+04 E0= -.14231649E+04  d E =-.142316E+04  mag=     2.0000
  26 F= -.14231409E+04 E0= -.14231409E+04  d E =-.142314E+04  mag=     2.0000
  27 F= -.14231699E+04 E0= -.14231699E+04  d E =-.142317E+04  mag=     2.0000
  28 F= -.14231529E+04 E0= -.14231529E+04  d E =-.142315E+04  mag=     2.0000
  29 F= -.14231524E+04 E0= -.14231524E+04  d E =-.142315E+04  mag=     2.0000
  30 F= -.14231231E+04 E0= -.14231231E+04  d E =-.142312E+04  mag=     2.0000
  31 F= -.14231599E+04 E0= -.14231599E+04  d E =-.142316E+04  mag=     2.0000
  32 F= -.14231436E+04 E0= -.14231436E+04  d E =-.142314E+04  mag=     2.0000
   1 F= -.14231446E+04 E0= -.14231446E+04  d E =-.129839E-30  mag=     2.0000
   1 F= -.14231705E+04 E0= -.14231705E+04  d E =-.190670E-28  mag=     2.0000

       N       E                     dE             d eps       ncg     rms          rms(c)
DAV:   1    -0.142317042516E+04   -0.14232E+04   -0.11331E-03   968   0.161E-01    0.360E-02
DAV:   2    -0.142317047116E+04   -0.45994E-04   -0.47597E-04   960   0.155E-01    0.368E-02
DAV:   3    -0.142317050079E+04   -0.29636E-04   -0.31406E-04   912   0.946E-02
   1 F= -.14231705E+04 E0= -.14231705E+04  d E =-.190670E-28  mag=     2.0000

  free  energy   TOTEN  =     -1423.17050079 eV
  energy  without entropy=    -1423.17050079  energy(sigma->0) =    -1423.17050079
```

It has 2 holes more than the nominal charges would give. It started from PET-MAD's structure, with the bonds round one or two ions bent to hold the extra charge, slightly shaken. In 77 steps F fell by 1.86 eV, E0 ended at −1423.1705 eV, and the largest force ended at 0.124 eV/Å. The cell's moment is 2.00 μB. The last 35 of those steps, a run of their own, and the second sampling of k took 203 min of wall time on 16 CPU cores.

Its atoms are F 1 to 72, Xe 73 to 95 and Hg 96 to 107. These are the relaxed atoms nearest to the defect, and any others that moved far or hold much spin, with the moments that VASP found in their spheres.

| Atom | From the defect (Å) | Offset x, y, z (Å) | Moved (Å) | Moment (μB) |
|---|---|---|---|---|
| F72 | 1.97 | 0.77 −0.44 1.76 | 0.92 | 0.20 |
| F69 | 2.45 | 0.55 0.67 −2.29 | 0.93 | 0.51 |
| F34 | 2.68 | −1.54 −1.65 −1.44 | 0.68 | 0.02 |
| F71 | 2.94 | −1.33 1.54 2.13 | 0.90 | 0.22 |
| F35 | 3.06 | −1.85 −2.03 1.35 | 0.23 | 0.05 |
| F70 | 3.15 | 1.81 −2.21 −1.33 | 0.25 | 0.00 |
| Hg101 | 3.55 | 0.89 1.84 2.91 | 0.38 | 0.06 |
| Xe84 | 3.73 | 3.73 −0.08 0.11 | 0.28 | 0.00 |
| Hg107 | 3.76 | 0.86 −2.05 3.03 | 0.23 | 0.23 |
| F33 | 4.26 | 3.79 −0.15 −1.93 | 0.24 | 0.00 |
| F36 | 4.34 | 3.74 −0.01 2.21 | 0.30 | 0.00 |
| Xe83 | 4.41 | −1.97 −2.07 −3.36 | 0.23 | 0.33 |
| Xe95 | 4.43 | −2.11 1.96 −3.36 | 0.23 | 0.01 |
| F26 | 4.54 | −1.02 −1.70 4.09 | 0.67 | 0.12 |
| F68 | 4.91 | −0.23 −0.27 −4.90 | 0.30 | 0.02 |
| F62 | 5.10 | −0.29 2.06 4.66 | 0.44 | 0.02 |
| F25 | 5.42 | −2.89 0.64 4.54 | 0.69 | 0.08 |
| F31 | 5.91 | 1.68 1.80 −5.37 | 0.41 | 0.04 |
| F27 | 7.23 | −0.92 −1.95 6.90 | 0.41 | 0.00 |
| F64 | 7.27 | 1.01 0.20 7.19 | 0.32 | 0.00 |

VASP's levels round the last filled one were these, in eV.

```
 spin component 1
 k-point     1 :       0.2300   -0.2300   -0.4580
  band No.  band energies     occupation
    412      -3.6396      1.00000
    413      -3.5727      1.00000
    414      -3.5332      1.00000
    415      -3.4872      1.00000
    416      -3.3810      1.00000
    417      -3.0788      1.00000
    418      -1.0983      0.00000
    419      -0.7251      0.00000
    420      -0.5559      0.00000
    421      -0.5303      0.00000
    422      -0.4879      0.00000
    423      -0.4613      0.00000
 spin component 2
 k-point     1 :       0.2300   -0.2300   -0.4580
  band No.  band energies     occupation
    410      -3.6404      1.00000
    411      -3.6232      1.00000
    412      -3.5806      1.00000
    413      -3.5329      1.00000
    414      -3.3392      1.00000
    415      -3.1809      1.00000
    416      -2.3104      0.00000
    417      -2.1034      0.00000
    418      -1.0925      0.00000
    419      -0.7189      0.00000
    420      -0.5558      0.00000
    421      -0.5294      0.00000
```

The mean potential at the atoms differs from the perfect cell's so that +0.113 eV is added to each, and the perfect cell's highest filled level, −3.318 eV, is taken away. The shares are from VASP's projections on the atoms.

| Spin | Band | Level (eV) | Filling | Atoms spanned | Largest shares |
|---|---|---|---|---|---|
| up | 417 | 0.35 | 1.00 | 7.3 | Hg101 24%, Hg107 15%, F35 14% |
| up | 418 | 2.33 | 0.00 | 22.1 | Hg100 9%, Hg106 9%, Hg99 7% |
| down | 415 | 0.25 | 1.00 | 6.8 | Hg101 28%, F35 19%, F72 11% |
| down | 416 | 1.12 | 0.00 | 5.6 | Hg107 30%, F71 19%, F72 17% |
| down | 417 | 1.33 | 0.00 | 2.5 | F69 49%, Xe83 39%, F31 5% |

E_defect − E_perfect = −1423.1705 − (−1448.4175) = 25.247 eV.

With the second sampling of k the same atoms gave this.

```
   1 F= -.14245452E+04 E0= -.14245452E+04  d E =-.287635E-28  mag=     2.0000
```

There the difference is −1424.5452 − (−1450.1650) = 25.620 eV. The error bar is √(0.373² + 0.006²), which is rounded to 0.37 eV.

Against the pure elements, with E_F = 0, E_f = 25.247 + (−23.524) = 1.72 ± 0.37 eV. It becomes 1.72 + (−0.46) = 1.27 eV when F-rich and 1.72 + (0.02) = 1.74 eV when F-poor.

#### The Xe interstitial, from void 2

##### Charge +1

VASP printed this energy after each step of the relaxation, in eV, and then these last iterations.

```
   1 F= -.14643931E+04 E0= -.14643857E+04  d E =-.149402E-01  mag=     0.2338
   1 F= -.14653635E+04 E0= -.14653558E+04  d E =-.146536E+04  mag=     0.1119
   2 F= -.14649678E+04 E0= -.14649602E+04  d E =-.146497E+04  mag=     0.1593
   3 F= -.14653407E+04 E0= -.14653331E+04  d E =-.146534E+04  mag=     0.1506
   4 F= -.14608296E+04 E0= -.14608236E+04  d E =-.146083E+04  mag=     0.2119
   5 F= -.14623318E+04 E0= -.14623244E+04  d E =-.146233E+04  mag=     0.2050
   6 F= -.14650700E+04 E0= -.14650618E+04  d E =-.146507E+04  mag=     0.2247
   1 F= -.14653418E+04 E0= -.14653352E+04  d E =-.132046E-01  mag=     0.1334
   1 F= -.14637222E+04 E0= -.14637150E+04  d E =-.146372E+04  mag=     0.3115
   2 F= -.14655070E+04 E0= -.14654993E+04  d E =-.146551E+04  mag=     0.1608
   3 F= -.14651799E+04 E0= -.14651718E+04  d E =-.146518E+04  mag=     0.1616
   4 F= -.14638106E+04 E0= -.14638049E+04  d E =-.146381E+04  mag=    -0.3362
   5 F= -.14642666E+04 E0= -.14642586E+04  d E =-.146427E+04  mag=     0.1302
   6 F= -.14648839E+04 E0= -.14648764E+04  d E =-.146488E+04  mag=     0.4323
   7 F= -.14647535E+04 E0= -.14647443E+04  d E =-.146475E+04  mag=     0.0650
   8 F= -.14640531E+04 E0= -.14640456E+04  d E =-.146405E+04  mag=     0.3231
   9 F= -.14645726E+04 E0= -.14645638E+04  d E =-.146457E+04  mag=     0.3769
  10 F= -.14645367E+04 E0= -.14645291E+04  d E =-.146454E+04  mag=     0.2893
  11 F= -.14650606E+04 E0= -.14650521E+04  d E =-.146506E+04  mag=     0.1209
  12 F= -.14651695E+04 E0= -.14651612E+04  d E =-.146517E+04  mag=     0.1483
   1 F= -.14654259E+04 E0= -.14654206E+04  d E =-.104893E-01  mag=     0.0893
   1 F= -.14655597E+04 E0= -.14655527E+04  d E =-.141040E-01  mag=     0.1018

       N       E                     dE             d eps       ncg     rms          rms(c)
DAV:   1    -0.146556275961E+04   -0.14656E+04   -0.62694E-02  2925   0.419E-01    0.119E+00
DAV:   2    -0.146556047934E+04    0.22803E-02   -0.24260E-03  1215   0.135E-01    0.107E+00
DAV:   3    -0.146555970536E+04    0.77398E-03   -0.45539E-04  1080   0.129E-01
   1 F= -.14655597E+04 E0= -.14655527E+04  d E =-.141040E-01  mag=     0.1018

  free  energy   TOTEN  =     -1465.55970536 eV
  energy  without entropy=    -1465.54560137  energy(sigma->0) =    -1465.55265336
```

It started from PET-MAD's structure, with the bonds round one or two ions bent to hold the extra charge, slightly shaken. In 22 steps F fell by 1.17 eV, E0 ended at −1465.5527 eV, and the largest force ended at 0.626 eV/Å. The relaxation hadn't ended, with about 0.19 eV still to gain, so the energy is an upper bound. The cell's moment is −0.18 μB. The last 15 of those steps, a run of their own, and the second sampling of k took 211 min of wall time on 60 CPU cores.

Its atoms are F 1 to 72, Xe 73 to 97 and Hg 98 to 109. These are the relaxed atoms nearest to the defect, and any others that moved far or hold much spin, with the moments that VASP found in their spheres.

| Atom | From the defect (Å) | Offset x, y, z (Å) | Moved (Å) | Moment (μB) |
|---|---|---|---|---|
| Xe97 (the defect's) | 0.00 | 0.00 0.00 0.00 |  | 0.03 |
| Hg105 | 2.85 | 0.75 −0.14 −2.75 | 1.37 | 0.00 |
| F23 | 2.94 | −0.99 2.76 0.24 | 1.02 | 0.01 |
| F60 | 2.96 | −2.92 0.35 0.29 | 0.61 | 0.05 |
| F59 | 3.00 | −1.39 −2.65 −0.13 | 0.79 | 0.01 |
| F22 | 3.31 | 0.73 1.94 −2.58 | 0.38 | 0.00 |
| Xe75 | 3.37 | −1.10 2.28 2.23 | 0.68 | 0.00 |
| F24 | 3.39 | 2.11 −1.74 −2.00 | 2.79 | 0.02 |
| Xe87 | 3.42 | −1.17 −2.56 1.95 | 0.55 | 0.00 |
| F57 | 3.45 | −1.67 0.03 −3.01 | 0.33 | 0.01 |
| F58 | 3.50 | −0.23 −2.06 −2.82 | 0.72 | 0.01 |
| F13 | 3.50 | 0.63 −0.21 3.44 | 0.62 | 0.00 |
| Hg99 | 4.04 | −3.71 0.03 −1.59 | 0.19 | 0.02 |
| F49 | 4.46 | −2.89 −0.18 3.40 | 0.22 | 0.00 |
| F14 | 4.77 | −1.11 1.88 4.24 | 0.58 | 0.00 |
| F50 | 4.81 | −1.04 −2.48 3.99 | 0.41 | 0.00 |
| F21 | 4.90 | 3.38 −0.15 −3.54 | 1.15 | 0.02 |
| Hg104 | 5.20 | −1.87 −2.02 −4.41 | 0.33 | 0.00 |
| Xe79 | 5.60 | 0.94 −0.17 5.52 | 0.33 | 0.00 |

These pairs are much closer than any of their kind in the perfect crystal: Hg–Xe at 2.85 Å, Hg–Hg at 2.92 Å and Hg–Hg at 3.15 Å.

VASP's levels round the last filled one were these, in eV.

```
 spin component 1
 k-point     1 :       0.2300   -0.2300   -0.4580
  band No.  band energies     occupation
    418      -3.5390      1.00000
    419      -3.4947      1.00000
    420      -3.4728      1.00000
    421      -3.4598      1.00000
    422      -3.4043      0.99998
    423      -3.3798      0.99215
    424      -3.3426      0.41692
    425      -1.1551      0.00000
    426      -0.6895      0.00000
    427      -0.5266      0.00000
    428      -0.3611      0.00000
    429      -0.2830      0.00000
 spin component 2
 k-point     1 :       0.2300   -0.2300   -0.4580
  band No.  band energies     occupation
    419      -3.4752      1.00000
    420      -3.4437      1.00000
    421      -3.4116      1.00000
    422      -3.3785      0.99005
    423      -3.3580      0.80941
    424      -3.3571      0.79148
    425      -1.1470      0.00000
    426      -0.6797      0.00000
    427      -0.5218      0.00000
    428      -0.3581      0.00000
    429      -0.2800      0.00000
    430      -0.2451      0.00000
```

The mean potential at the atoms differs from the perfect cell's so that −0.011 eV is added to each, and the perfect cell's highest filled level, −3.318 eV, is taken away. The shares are from VASP's projections on the atoms.

| Spin | Band | Level (eV) | Filling | Atoms spanned | Largest shares |
|---|---|---|---|---|---|
| up | 423 | −0.07 | 0.99 | 27.4 | Xe82 8%, Xe94 8%, Xe86 5% |
| up | 424 | −0.04 | 0.42 | 29.2 | Xe89 7%, Xe77 7%, Xe78 5% |
| up | 425 | 2.15 | 0.00 | 21.9 | Hg98 8%, Hg102 8%, Hg104 8% |
| down | 424 | −0.05 | 0.79 | 14 | Hg103 14%, Hg109 14%, F71 6% |
| down | 425 | 2.16 | 0.00 | 21.8 | Hg98 9%, Hg102 9%, Hg104 8% |

The defect, or an ion beside it, has taken one or more electrons from the host, each of which leaves a hole. The orbital that holds the hole, or part of it, spans 10 atoms and lies near the valence band's edge, so the hole has gone to the band. From this start the defect doesn't localise that carrier, so this isn't counted as a charge state of its own. The carrier is taken as free, which leaves out any weaker binding.

##### Charge 0

VASP printed this energy after each step of the relaxation, in eV, and then these last iterations.

```
   1 F= -.14682802E+04 E0= -.14682802E+04  d E =-.185183E-22
   1 F= -.14687014E+04 E0= -.14687014E+04  d E =-.217119E-11
   1 F= -.14688835E+04 E0= -.14688835E+04  d E =-.500163E-35
   1 F= -.14690584E+04 E0= -.14690584E+04  d E =-.921938E-13
   1 F= -.14691014E+04 E0= -.14691014E+04  d E =-.468713E-22
   1 F= -.14692282E+04 E0= -.14692282E+04  d E =-.487407E-25
   1 F= -.14692243E+04 E0= -.14692243E+04  d E =-.242996E-28
   1 F= -.14693297E+04 E0= -.14693297E+04  d E =-.380640E-17
   1 F= -.14693437E+04 E0= -.14693437E+04  d E =-.438529E-13
   1 F= -.14694368E+04 E0= -.14694368E+04  d E =-.127061E-12
   1 F= -.14694400E+04 E0= -.14694400E+04  d E =-.382910E-11
   1 F= -.14695566E+04 E0= -.14695566E+04  d E =-.677609E-13
   1 F= -.14695537E+04 E0= -.14695537E+04  d E =-.240560E-28
   1 F= -.14695537E+04 E0= -.14695537E+04  d E =-.118610E-28
   1 F= -.14693410E+04 E0= -.14693410E+04  d E =-.437912E-25
   1 F= -.14696912E+04 E0= -.14696912E+04  d E =-.210684E-29
   1 F= -.14696414E+04 E0= -.14696414E+04  d E =-.358199E-14
   1 F= -.14697281E+04 E0= -.14697281E+04  d E =-.674134E-26
   1 F= -.14697415E+04 E0= -.14697415E+04  d E =-.126857E-14
   1 F= -.14697467E+04 E0= -.14697467E+04  d E =-.221323E-27
   1 F= -.14697725E+04 E0= -.14697725E+04  d E =-.426696E-25
   1 F= -.14697725E+04 E0= -.14697725E+04  d E =-.100248E-17
   1 F= -.14697909E+04 E0= -.14697909E+04  d E =-.210516E-32
   1 F= -.14698030E+04 E0= -.14698030E+04  d E =-.152037E-27
   1 F= -.14698162E+04 E0= -.14698162E+04  d E =-.378803E-27
   1 F= -.14698365E+04 E0= -.14698365E+04  d E =-.491080E-25
   1 F= -.14698328E+04 E0= -.14698328E+04  d E =-.574656E-34
   1 F= -.14698303E+04 E0= -.14698303E+04  d E =-.330682E-25
   1 F= -.14698566E+04 E0= -.14698566E+04  d E =-.548756E-26
   1 F= -.14698593E+04 E0= -.14698593E+04  d E =-.182394E-26
   1 F= -.14698594E+04 E0= -.14698594E+04  d E =-.119224E-24
   1 F= -.14697972E+04 E0= -.14697972E+04  d E =-.146980E+04
   2 F= -.14698912E+04 E0= -.14698912E+04  d E =-.146989E+04
   3 F= -.14698503E+04 E0= -.14698503E+04  d E =-.146985E+04
   4 F= -.14699007E+04 E0= -.14699007E+04  d E =-.146990E+04
   5 F= -.14699005E+04 E0= -.14699005E+04  d E =-.146990E+04
   6 F= -.14699015E+04 E0= -.14699015E+04  d E =-.146990E+04
   7 F= -.14699052E+04 E0= -.14699052E+04  d E =-.146991E+04
   8 F= -.14699410E+04 E0= -.14699410E+04  d E =-.146994E+04
   9 F= -.14699798E+04 E0= -.14699798E+04  d E =-.146998E+04
  10 F= -.14699826E+04 E0= -.14699826E+04  d E =-.146998E+04
  11 F= -.14699784E+04 E0= -.14699784E+04  d E =-.146998E+04
  12 F= -.14700236E+04 E0= -.14700236E+04  d E =-.147002E+04
  13 F= -.14700253E+04 E0= -.14700253E+04  d E =-.147003E+04
  14 F= -.14700474E+04 E0= -.14700474E+04  d E =-.147005E+04
  15 F= -.14700452E+04 E0= -.14700452E+04  d E =-.147005E+04
  16 F= -.14700561E+04 E0= -.14700561E+04  d E =-.147006E+04
  17 F= -.14700486E+04 E0= -.14700486E+04  d E =-.147005E+04
  18 F= -.14700649E+04 E0= -.14700649E+04  d E =-.147006E+04
  19 F= -.14700469E+04 E0= -.14700469E+04  d E =-.147005E+04
  20 F= -.14700746E+04 E0= -.14700746E+04  d E =-.147007E+04
  21 F= -.14700511E+04 E0= -.14700511E+04  d E =-.147005E+04
  22 F= -.14700887E+04 E0= -.14700887E+04  d E =-.147009E+04
  23 F= -.14700797E+04 E0= -.14700797E+04  d E =-.147008E+04
  24 F= -.14700910E+04 E0= -.14700910E+04  d E =-.147009E+04
  25 F= -.14700744E+04 E0= -.14700744E+04  d E =-.147007E+04
  26 F= -.14701013E+04 E0= -.14701013E+04  d E =-.147010E+04
  27 F= -.14700696E+04 E0= -.14700696E+04  d E =-.147007E+04
  28 F= -.14701081E+04 E0= -.14701081E+04  d E =-.147011E+04
  29 F= -.14700819E+04 E0= -.14700819E+04  d E =-.147008E+04
  30 F= -.14701123E+04 E0= -.14701123E+04  d E =-.147011E+04
  31 F= -.14701074E+04 E0= -.14701074E+04  d E =-.147011E+04
  32 F= -.14701120E+04 E0= -.14701120E+04  d E =-.147011E+04
  33 F= -.14701001E+04 E0= -.14701001E+04  d E =-.147010E+04
  34 F= -.14701113E+04 E0= -.14701113E+04  d E =-.147011E+04
  35 F= -.14700955E+04 E0= -.14700955E+04  d E =-.147010E+04
   1 F= -.14700955E+04 E0= -.14700955E+04  d E =-.668072E-16
   1 F= -.14701123E+04 E0= -.14701123E+04  d E =-.492971E-23

       N       E                     dE             d eps       ncg     rms          rms(c)
DAV:   1    -0.147011229003E+04   -0.14701E+04   -0.12842E-03   570   0.925E-02    0.512E-02
DAV:   2    -0.147011232644E+04   -0.36411E-04   -0.38299E-04   525   0.133E-01    0.522E-02
DAV:   3    -0.147011234142E+04   -0.14987E-04   -0.18859E-04   540   0.557E-02
   1 F= -.14701123E+04 E0= -.14701123E+04  d E =-.492971E-23

  free  energy   TOTEN  =     -1470.11234142 eV
  energy  without entropy=    -1470.11234142  energy(sigma->0) =    -1470.11234142
```

It has 2 electrons more than the nominal charges would give. It started from PET-MAD's structure, slightly shaken. In 68 steps F fell by 1.83 eV, E0 ended at −1470.1123 eV, and the largest force ended at 0.120 eV/Å. Its electrons are even in number, and this run had no unpaired spins. The last 38 of those steps, a run of their own, and the second sampling of k took 39 min of wall time on 60 CPU cores.

Its atoms are F 1 to 72, Xe 73 to 97 and Hg 98 to 109. These are the relaxed atoms nearest to the defect, and any others that moved far.

| Atom | From the defect (Å) | Offset x, y, z (Å) | Moved (Å) |
|---|---|---|---|
| Xe97 (the defect's) | 0.00 | 0.00 0.00 0.00 |  |
| Hg105 | 2.84 | 1.01 −1.41 −2.25 | 1.05 |
| F24 | 2.93 | −1.11 1.68 −2.12 | 3.04 |
| F23 | 2.98 | −1.93 2.13 0.77 | 2.08 |
| F59 | 3.15 | −0.74 −3.05 −0.28 | 0.31 |
| F22 | 3.18 | 1.82 0.69 −2.52 | 1.17 |
| F60 | 3.24 | 0.93 3.10 0.15 | 0.86 |
| F57 | 3.39 | −0.99 −0.93 −3.10 | 0.37 |
| Xe75 | 3.41 | −1.26 1.74 2.66 | 1.33 |
| Xe87 | 3.70 | −0.84 −3.14 1.77 | 0.39 |
| Hg99 | 3.72 | 0.84 3.07 −1.91 | 0.58 |
| F13 | 3.78 | 0.52 −0.71 3.67 | 1.11 |
| F49 | 4.58 | −2.69 −0.94 3.58 | 0.42 |
| Hg98 | 4.68 | −1.13 0.99 −4.43 | 0.46 |
| F58 | 4.78 | 0.62 −3.36 −3.34 | 0.66 |
| F21 | 4.82 | 0.54 2.56 −4.05 | 2.24 |
| F14 | 4.87 | −0.73 1.41 4.61 | 0.88 |
| F50 | 4.98 | 3.05 0.89 3.84 | 0.55 |
| Hg104 | 5.34 | 2.53 1.20 −4.54 | 0.40 |
| F20 | 5.36 | 1.82 −1.18 −4.90 | 0.79 |
| Xe79 | 5.82 | 1.02 −0.81 5.68 | 0.62 |
| F56 | 6.00 | −1.35 −0.84 −5.79 | 0.48 |
| F19 | 6.25 | 0.66 1.05 −6.13 | 0.71 |
| Xe91 | 6.32 | −2.71 −0.86 5.64 | 0.42 |

These pairs are much closer than any of their kind in the perfect crystal: Hg–Xe at 2.84 Å.

VASP's levels round the last filled one were these, in eV.

```
 k-point     1 :       0.2300   -0.2300   -0.4580
  band No.  band energies     occupation
    419      -3.3769      2.00000
    420      -3.3129      2.00000
    421      -3.2616      2.00000
    422      -3.2088      2.00000
    423      -3.1560      2.00000
    424      -3.0512      2.00000
    425      -0.7455      0.00000
    426      -0.5166      0.00000
    427      -0.4413      0.00000
    428      -0.3995      0.00000
    429      -0.3594      0.00000
    430      -0.3121      0.00000
```

The mean potential at the atoms differs from the perfect cell's so that −0.067 eV is added to each, and the perfect cell's highest filled level, −3.318 eV, is taken away. The shares are from VASP's projections on the atoms.

| Band | Level (eV) | Filling | Atoms spanned | Largest shares |
|---|---|---|---|---|
| 424 | 0.20 | 1.00 | 9.1 | Hg105 19%, F24 13%, F58 13% |
| 425 | 2.50 | 0.00 | 24.2 | Hg107 9%, Hg101 8%, Hg106 7% |

E_defect − E_perfect = −1470.1123 − (−1448.4175) = −21.695 eV.

With the second sampling of k the same atoms gave this.

```
   1 F= -.14717538E+04 E0= -.14717538E+04  d E =-.156008E-27
```

There the difference is −1471.7538 − (−1450.1650) = −21.589 eV. The error bar is √(0.106² + 0.006²), which is rounded to 0.11 eV.

Against the pure elements, with E_F = 0, E_f = −21.695 − (−23.524) = 1.83 ± 0.11 eV. It becomes 1.83 − (−0.46) = 2.29 eV when F-rich and 1.83 − (0.02) = 1.81 eV when F-poor.

#### The Xe-on-Hg antisite, on site Hg6

##### Charge 0

VASP printed this energy after each step of the relaxation, in eV, and then these last iterations.

```
   1 F= -.14190464E+04 E0= -.14190464E+04  d E =-.155817E-27
   1 F= -.14191458E+04 E0= -.14191458E+04  d E =-.643150E-29
   1 F= -.14192778E+04 E0= -.14192778E+04  d E =-.234529E-12
   1 F= -.14192688E+04 E0= -.14192688E+04  d E =-.204404E-22
   1 F= -.14193322E+04 E0= -.14193322E+04  d E =-.811582E-28
   1 F= -.14193265E+04 E0= -.14193265E+04  d E =-.165362E-17
   1 F= -.14193635E+04 E0= -.14193635E+04  d E =-.627894E-26
   1 F= -.14193548E+04 E0= -.14193548E+04  d E =-.176108E-31
   1 F= -.14193737E+04 E0= -.14193737E+04  d E =-.202950E-25
   1 F= -.14193589E+04 E0= -.14193589E+04  d E =-.813129E-14
   1 F= -.14193856E+04 E0= -.14193856E+04  d E =-.571675E-13
   1 F= -.14193857E+04 E0= -.14193857E+04  d E =-.911294E-12
   1 F= -.14193667E+04 E0= -.14193667E+04  d E =-.141937E+04
   2 F= -.14194050E+04 E0= -.14194050E+04  d E =-.141940E+04
   3 F= -.14193870E+04 E0= -.14193870E+04  d E =-.141939E+04
   4 F= -.14194101E+04 E0= -.14194101E+04  d E =-.141941E+04
   5 F= -.14193923E+04 E0= -.14193923E+04  d E =-.141939E+04
   6 F= -.14194169E+04 E0= -.14194169E+04  d E =-.141942E+04
   7 F= -.14193756E+04 E0= -.14193756E+04  d E =-.141938E+04
   8 F= -.14194209E+04 E0= -.14194209E+04  d E =-.141942E+04
   9 F= -.14194153E+04 E0= -.14194153E+04  d E =-.141942E+04
  10 F= -.14194208E+04 E0= -.14194208E+04  d E =-.141942E+04
  11 F= -.14194168E+04 E0= -.14194168E+04  d E =-.141942E+04
  12 F= -.14194285E+04 E0= -.14194285E+04  d E =-.141943E+04
  13 F= -.14194092E+04 E0= -.14194092E+04  d E =-.141941E+04
  14 F= -.14194318E+04 E0= -.14194318E+04  d E =-.141943E+04
  15 F= -.14193873E+04 E0= -.14193873E+04  d E =-.141939E+04
  16 F= -.14194443E+04 E0= -.14194443E+04  d E =-.141944E+04
  17 F= -.14194274E+04 E0= -.14194274E+04  d E =-.141943E+04
  18 F= -.14194496E+04 E0= -.14194496E+04  d E =-.141945E+04
  19 F= -.14194286E+04 E0= -.14194286E+04  d E =-.141943E+04
  20 F= -.14194602E+04 E0= -.14194602E+04  d E =-.141946E+04
  21 F= -.14194377E+04 E0= -.14194377E+04  d E =-.141944E+04
  22 F= -.14194655E+04 E0= -.14194655E+04  d E =-.141947E+04
  23 F= -.14194504E+04 E0= -.14194504E+04  d E =-.141945E+04
  24 F= -.14194647E+04 E0= -.14194647E+04  d E =-.141946E+04
  25 F= -.14194524E+04 E0= -.14194524E+04  d E =-.141945E+04
  26 F= -.14194679E+04 E0= -.14194679E+04  d E =-.141947E+04
  27 F= -.14194402E+04 E0= -.14194402E+04  d E =-.141944E+04
  28 F= -.14194732E+04 E0= -.14194732E+04  d E =-.141947E+04
  29 F= -.14194601E+04 E0= -.14194601E+04  d E =-.141946E+04
  30 F= -.14194740E+04 E0= -.14194740E+04  d E =-.141947E+04
  31 F= -.14194426E+04 E0= -.14194426E+04  d E =-.141944E+04
  32 F= -.14194756E+04 E0= -.14194756E+04  d E =-.141948E+04
  33 F= -.14194731E+04 E0= -.14194731E+04  d E =-.141947E+04
  34 F= -.14194774E+04 E0= -.14194774E+04  d E =-.141948E+04
  35 F= -.14194678E+04 E0= -.14194678E+04  d E =-.141947E+04
   1 F= -.14194677E+04 E0= -.14194677E+04  d E =-.465587E-34

       N       E                     dE             d eps       ncg     rms          rms(c)
DAV:   1    -0.141946792750E+04   -0.14195E+04   -0.12841E-03   760   0.181E-01    0.778E-02
DAV:   2    -0.141946771708E+04    0.21042E-03   -0.27684E-04   488   0.132E-01    0.306E-02
DAV:   3    -0.141946771093E+04    0.61525E-05   -0.42478E-04   496   0.927E-02    0.148E-02
DAV:   4    -0.141946771502E+04   -0.40934E-05   -0.10482E-04   456   0.503E-02
   1 F= -.14194677E+04 E0= -.14194677E+04  d E =-.465587E-34

  free  energy   TOTEN  =     -1419.46771502 eV
  energy  without entropy=    -1419.46771502  energy(sigma->0) =    -1419.46771502
```

At this charge every ion could keep its nominal one. It started from PET-MAD's structure, slightly shaken. In 48 steps F fell by 0.42 eV, E0 ended at −1419.4677 eV, and the largest force ended at 0.211 eV/Å. Its electrons are even in number, and this run had no unpaired spins. The last 37 of those steps, a run of their own, and the second sampling of k took 53 min of wall time on 16 CPU cores.

Its atoms are F 1 to 72, Xe 73 to 97 and Hg 98 to 108. These are the relaxed atoms nearest to the defect, and any others that moved far.

| Atom | From the defect (Å) | Offset x, y, z (Å) | Moved (Å) |
|---|---|---|---|
| Xe97 (the defect's) | 0.00 | 0.00 0.00 0.00 | 0.08 |
| F71 | 2.05 | 0.19 0.01 −2.04 | 1.16 |
| F26 | 2.08 | −0.24 0.01 2.06 | 1.60 |
| F62 | 3.03 | 2.63 −0.03 1.50 | 0.36 |
| F61 | 3.06 | 0.93 2.55 1.41 | 0.76 |
| F25 | 3.06 | 0.88 −2.55 1.44 | 0.74 |
| F36 | 3.17 | −1.56 −2.44 −1.28 | 0.76 |
| F72 | 3.17 | −1.57 2.44 −1.28 | 0.74 |
| F35 | 3.62 | −3.07 0.00 −1.93 | 0.45 |
| Hg106 | 3.91 | −1.59 −2.17 2.85 | 0.38 |
| Hg100 | 3.92 | −1.61 2.14 2.86 | 0.36 |
| Hg103 | 3.94 | −3.94 0.00 −0.09 | 0.06 |
| Xe84 | 4.30 | −1.49 −2.26 −3.35 | 0.59 |
| Xe96 | 4.32 | −1.50 2.27 −3.35 | 0.59 |
| F27 | 4.55 | −1.90 −0.01 4.14 | 0.33 |
| F64 | 4.63 | 0.15 2.05 4.15 | 0.34 |
| F28 | 4.65 | 0.15 −2.07 4.16 | 0.34 |
| F63 | 4.71 | 2.19 −0.01 4.18 | 0.43 |
| F70 | 4.86 | 0.47 0.03 −4.84 | 0.55 |
| F34 | 5.84 | −3.32 0.04 −4.81 | 0.37 |
| F33 | 5.97 | −1.39 −2.13 −5.40 | 0.45 |
| F69 | 5.99 | −1.39 2.19 −5.40 | 0.45 |
| Xe95 | 6.92 | 0.64 0.05 −6.89 | 0.35 |
| F66 | 7.28 | 2.50 0.00 6.84 | 0.33 |

VASP's levels round the last filled one were these, in eV.

```
 k-point     1 :       0.2300   -0.2300   -0.4580
  band No.  band energies     occupation
    413      -3.5321      2.00000
    414      -3.5161      2.00000
    415      -3.4972      2.00000
    416      -3.4654      2.00000
    417      -3.3382      2.00000
    418      -3.2791      2.00000
    419      -0.9406      0.00000
    420      -0.5701      0.00000
    421      -0.5250      0.00000
    422      -0.4404      0.00000
    423      -0.4070      0.00000
    424      -0.3818      0.00000
```

The mean potential at the atoms differs from the perfect cell's so that +0.035 eV is added to each, and the perfect cell's highest filled level, −3.318 eV, is taken away. The shares are from VASP's projections on the atoms.

| Band | Level (eV) | Filling | Atoms spanned | Largest shares |
|---|---|---|---|---|
| 418 | 0.07 | 1.00 | 9.9 | Hg103 19%, F62 12%, Hg100 10% |
| 419 | 2.41 | 0.00 | 23 | Hg102 8%, Hg107 8%, Hg108 8% |

E_defect − E_perfect = −1419.4677 − (−1448.4175) = 28.950 eV.

With the second sampling of k the same atoms gave this.

```
   1 F= -.14211261E+04 E0= -.14211261E+04  d E =-.437789E-33
```

There the difference is −1421.1261 − (−1450.1650) = 29.039 eV. The error bar is √(0.089² + 0.016²), which is rounded to 0.09 eV.

Against the pure elements, with E_F = 0, E_f = 28.950 + (−49.057) − (−23.524) = 3.42 ± 0.09 eV. It becomes 3.42 + (−3.77) − (−0.46) = 0.10 eV when F-rich and 3.42 + (−3.30) − (0.02) = 0.10 eV when F-poor.

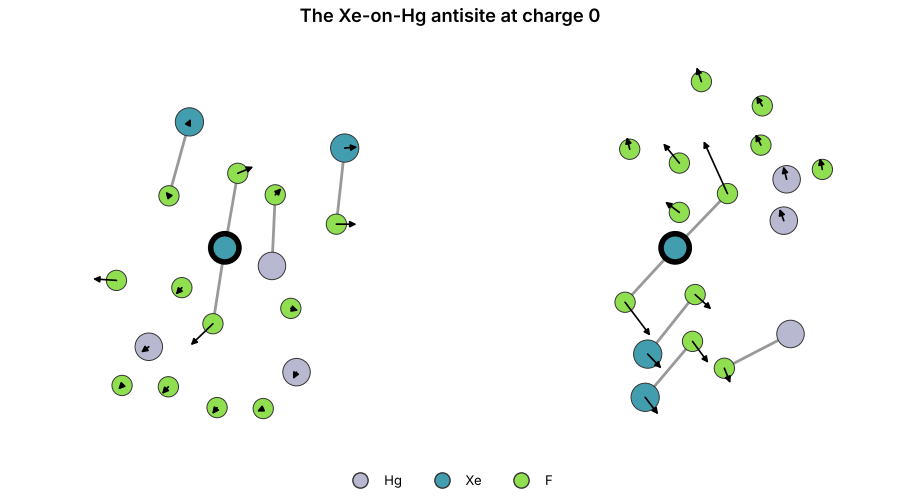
The relaxed atoms within 4.8 Å of the Xe-on-Hg antisite at charge 0, in two views. The defect's own atom has a thick black ring. An arrow starts at an atom's new place and shows the move that brought it there, at true scale, where that is over 0.1 Å.

#### The F vacancy, on site F35

##### Charge 0

VASP printed this energy after each step of the relaxation, in eV, and then these last iterations.

```
   1 F= -.14425336E+04 E0= -.14425336E+04  d E =-.775510E-11  mag=     1.0000
   1 F= -.14427708E+04 E0= -.14427708E+04  d E =-.144277E+04  mag=     1.0000
   2 F= -.14428925E+04 E0= -.14428925E+04  d E =-.144289E+04  mag=     1.0000
   3 F= -.14429027E+04 E0= -.14429027E+04  d E =-.144290E+04  mag=     1.0000
   4 F= -.14430766E+04 E0= -.14430766E+04  d E =-.144308E+04  mag=     1.0000
   5 F= -.14429843E+04 E0= -.14429843E+04  d E =-.144298E+04  mag=     1.0000
   6 F= -.14432509E+04 E0= -.14432509E+04  d E =-.144325E+04  mag=     1.0000
   7 F= -.14433435E+04 E0= -.14433435E+04  d E =-.144334E+04  mag=     1.0000
   8 F= -.14434124E+04 E0= -.14434124E+04  d E =-.144341E+04  mag=     1.0000
   9 F= -.14433997E+04 E0= -.14433997E+04  d E =-.144340E+04  mag=     1.0000
  10 F= -.14434964E+04 E0= -.14434964E+04  d E =-.144350E+04  mag=     1.0000
  11 F= -.14434467E+04 E0= -.14434467E+04  d E =-.144345E+04  mag=     1.0000
  12 F= -.14435275E+04 E0= -.14435275E+04  d E =-.144353E+04  mag=     1.0000
  13 F= -.14435313E+04 E0= -.14435313E+04  d E =-.144353E+04  mag=     1.0000
  14 F= -.14435522E+04 E0= -.14435522E+04  d E =-.144355E+04  mag=     1.0000
  15 F= -.14435459E+04 E0= -.14435459E+04  d E =-.144355E+04  mag=     1.0000
  16 F= -.14435600E+04 E0= -.14435600E+04  d E =-.144356E+04  mag=     1.0000
  17 F= -.14435822E+04 E0= -.14435822E+04  d E =-.144358E+04  mag=     1.0000
  18 F= -.14435908E+04 E0= -.14435908E+04  d E =-.144359E+04  mag=     1.0000
  19 F= -.14435553E+04 E0= -.14435553E+04  d E =-.144356E+04  mag=     1.0000
  20 F= -.14436237E+04 E0= -.14436237E+04  d E =-.144362E+04  mag=     1.0000
  21 F= -.14435926E+04 E0= -.14435926E+04  d E =-.144359E+04  mag=     1.0000
  22 F= -.14436419E+04 E0= -.14436419E+04  d E =-.144364E+04  mag=     1.0000
  23 F= -.14436122E+04 E0= -.14436122E+04  d E =-.144361E+04  mag=     1.0000
  24 F= -.14436472E+04 E0= -.14436472E+04  d E =-.144365E+04  mag=     1.0000
  25 F= -.14436309E+04 E0= -.14436309E+04  d E =-.144363E+04  mag=     1.0000
  26 F= -.14436353E+04 E0= -.14436353E+04  d E =-.144364E+04  mag=     1.0000
  27 F= -.14435760E+04 E0= -.14435760E+04  d E =-.144358E+04  mag=     1.0000
  28 F= -.14436453E+04 E0= -.14436453E+04  d E =-.144365E+04  mag=     1.0000
  29 F= -.14436099E+04 E0= -.14436099E+04  d E =-.144361E+04  mag=     1.0000
   1 F= -.14436461E+04 E0= -.14436461E+04  d E =-.767863E-31  mag=     1.0000

       N       E                     dE             d eps       ncg     rms          rms(c)
DAV:   1    -0.144364605304E+04   -0.14436E+04   -0.81064E-04   960   0.124E-01    0.551E-02
DAV:   2    -0.144364609553E+04   -0.42481E-04   -0.43725E-04   960   0.150E-01    0.556E-02
DAV:   3    -0.144364612437E+04   -0.28847E-04   -0.32567E-04   912   0.758E-02
   1 F= -.14436461E+04 E0= -.14436461E+04  d E =-.767863E-31  mag=     1.0000

  free  energy   TOTEN  =     -1443.64612437 eV
  energy  without entropy=    -1443.64612437  energy(sigma->0) =    -1443.64612437
```

It has 1 electron more than the nominal charges would give. It started from PET-MAD's structure, slightly shaken. In 31 steps F fell by 1.11 eV, E0 ended at −1443.6461 eV, and the largest force ended at 0.165 eV/Å. The cell's moment is 1.00 μB. The relaxation and the second sampling of k took 168 min of wall time on 16 CPU cores.

Its atoms are F 1 to 71, Xe 72 to 95 and Hg 96 to 107. These are the relaxed atoms nearest to the defect, and any others that moved far or hold much spin, with the moments that VASP found in their spheres.

| Atom | From the defect (Å) | Offset x, y, z (Å) | Moved (Å) | Moment (μB) |
|---|---|---|---|---|
| F71 | 1.76 | −0.73 1.48 0.63 | 1.63 | 0.04 |
| Hg107 | 2.30 | −1.44 −0.12 1.79 | 0.28 | 0.00 |
| F62 | 2.79 | 0.95 −0.41 2.60 | 0.56 | 0.00 |
| F36 | 2.85 | −1.76 −2.21 0.33 | 0.53 | 0.00 |
| Xe95 | 2.94 | 1.62 −1.89 −1.57 | 0.22 | 0.35 |
| Xe83 | 3.20 | 1.71 2.10 −1.70 | 0.18 | 0.00 |
| F70 | 3.21 | −0.51 0.10 −3.17 | 0.27 | 0.00 |
| Hg101 | 3.21 | 2.77 −0.36 1.58 | 0.37 | 0.00 |
| F35 | 3.55 | −3.52 0.02 0.44 | 0.64 | 0.01 |
| F25 | 3.85 | −1.43 −1.91 3.02 | 0.49 | 0.00 |
| F61 | 3.95 | −1.18 1.83 3.29 | 0.43 | 0.00 |
| F33 | 4.51 | 1.38 2.18 −3.70 | 0.37 | 0.00 |
| F69 | 4.58 | 1.47 −1.88 −3.92 | 0.47 | 0.47 |
| F26 | 4.73 | −3.46 0.09 3.23 | 0.60 | 0.00 |
| F64 | 6.48 | −1.36 2.30 5.90 | 0.30 | 0.00 |
| F27 | 6.61 | −3.13 0.02 5.83 | 0.39 | 0.00 |

VASP's levels round the last filled one were these, in eV.

```
 spin component 1
 k-point     1 :       0.2300   -0.2300   -0.4580
  band No.  band energies     occupation
    412      -3.5491      1.00000
    413      -3.5422      1.00000
    414      -3.5147      1.00000
    415      -3.4061      1.00000
    416      -3.2635      1.00000
    417      -3.1354      1.00000
    418      -1.2747      0.00000
    419      -0.8506      0.00000
    420      -0.5843      0.00000
    421      -0.4759      0.00000
    422      -0.3808      0.00000
    423      -0.3752      0.00000
 spin component 2
 k-point     1 :       0.2300   -0.2300   -0.4580
  band No.  band energies     occupation
    411      -3.5629      1.00000
    412      -3.5404      1.00000
    413      -3.4965      1.00000
    414      -3.4727      1.00000
    415      -3.3793      1.00000
    416      -3.2352      1.00000
    417      -1.5208      0.00000
    418      -1.2637      0.00000
    419      -0.8427      0.00000
    420      -0.5709      0.00000
    421      -0.4741      0.00000
    422      -0.3793      0.00000
```

The mean potential at the atoms differs from the perfect cell's so that +0.022 eV is added to each, and the perfect cell's highest filled level, −3.318 eV, is taken away. The shares are from VASP's projections on the atoms.

| Spin | Band | Level (eV) | Filling | Atoms spanned | Largest shares |
|---|---|---|---|---|---|
| up | 417 | 0.20 | 1.00 | 3.2 | Xe95 49%, F69 21%, F71 15% |
| up | 418 | 2.06 | 0.00 | 21.3 | Hg100 10%, Hg106 9%, Hg105 8% |
| down | 416 | 0.10 | 1.00 | 12.7 | Xe94 16%, Xe82 14%, Xe93 10% |
| down | 417 | 1.82 | 0.00 | 2.8 | F69 45%, Xe95 39%, F71 4% |
| down | 418 | 2.08 | 0.00 | 22.2 | Hg100 10%, Hg106 9%, Hg105 8% |

E_defect − E_perfect = −1443.6461 − (−1448.4175) = 4.771 eV.

With the second sampling of k the same atoms gave this.

```
   1 F= -.14452587E+04 E0= -.14452587E+04  d E =-.185350E-19  mag=     1.0000
```

There the difference is −1445.2587 − (−1450.1650) = 4.906 eV. The error bar is √(0.135² + 0.007²), which is rounded to 0.14 eV.

Against the pure elements, with E_F = 0, E_f = 4.771 + (−2.857) = 1.91 ± 0.14 eV. It becomes 1.91 + (−0.49) = 1.43 eV when F-rich and 1.91 + (−0.73) = 1.19 eV when F-poor.

#### The F interstitial, from void 3

##### Charge 0

VASP printed this energy after each step of the relaxation, in eV, and then these last iterations.

```
   1 F= -.14500543E+04 E0= -.14500499E+04  d E =-.867131E-02  mag=     1.0000
   1 F= -.14508152E+04 E0= -.14508127E+04  d E =-.505255E-02  mag=     0.9999
   1 F= -.14509107E+04 E0= -.14509083E+04  d E =-.481627E-02  mag=     0.9981
   1 F= -.14509102E+04 E0= -.14509087E+04  d E =-.300535E-02  mag=     0.9982
   1 F= -.14507710E+04 E0= -.14507688E+04  d E =-.145077E+04  mag=     0.9973
   2 F= -.14487391E+04 E0= -.14487379E+04  d E =-.144874E+04  mag=     1.0000
   3 F= -.14502939E+04 E0= -.14502902E+04  d E =-.145029E+04  mag=     0.9732
   4 F= -.14507464E+04 E0= -.14507443E+04  d E =-.145075E+04  mag=     0.9963
   5 F= -.14508533E+04 E0= -.14508514E+04  d E =-.145085E+04  mag=     0.9999
   6 F= -.14509614E+04 E0= -.14509599E+04  d E =-.145096E+04  mag=     1.0000
   7 F= -.14510245E+04 E0= -.14510239E+04  d E =-.145102E+04  mag=     1.0000
   8 F= -.14508371E+04 E0= -.14508369E+04  d E =-.145084E+04  mag=     1.0000
   9 F= -.14510454E+04 E0= -.14510451E+04  d E =-.145105E+04  mag=     1.0000
  10 F= -.14511094E+04 E0= -.14511084E+04  d E =-.145111E+04  mag=     0.9960
  11 F= -.14509555E+04 E0= -.14509541E+04  d E =-.145096E+04  mag=     0.9938
  12 F= -.14510406E+04 E0= -.14510382E+04  d E =-.145104E+04  mag=     0.9910
  13 F= -.14511215E+04 E0= -.14511208E+04  d E =-.145112E+04  mag=     0.9995
  14 F= -.14511239E+04 E0= -.14511232E+04  d E =-.145112E+04  mag=     0.9975
  15 F= -.14509596E+04 E0= -.14509594E+04  d E =-.145096E+04  mag=     1.0000
  16 F= -.14511141E+04 E0= -.14511135E+04  d E =-.145111E+04  mag=     0.9989
  17 F= -.14511040E+04 E0= -.14511037E+04  d E =-.145110E+04  mag=     1.0000
  18 F= -.14501965E+04 E0= -.14501964E+04  d E =-.145020E+04  mag=     1.0000
  19 F= -.14510727E+04 E0= -.14510725E+04  d E =-.145107E+04  mag=     1.0000
  20 F= -.14511294E+04 E0= -.14511290E+04  d E =-.145113E+04  mag=     1.0000
  21 F= -.14511324E+04 E0= -.14511319E+04  d E =-.145113E+04  mag=     0.9999
  22 F= -.14508430E+04 E0= -.14508426E+04  d E =-.145084E+04  mag=     1.0000
  23 F= -.14510620E+04 E0= -.14510612E+04  d E =-.145106E+04  mag=     0.9994
  24 F= -.14511320E+04 E0= -.14511316E+04  d E =-.145113E+04  mag=     0.9998
  25 F= -.14510930E+04 E0= -.14510929E+04  d E =-.145109E+04  mag=     1.0000
  26 F= -.14510076E+04 E0= -.14510075E+04  d E =-.145101E+04  mag=     1.0000
  27 F= -.14504470E+04 E0= -.14504470E+04  d E =-.145045E+04  mag=     1.0000
   1 F= -.14510127E+04 E0= -.14510127E+04  d E =-.103624E-03  mag=     1.0000
   1 F= -.14511367E+04 E0= -.14511366E+04  d E =-.141982E-03  mag=     0.9999

       N       E                     dE             d eps       ncg     rms          rms(c)
DAV:   1    -0.145113677823E+04   -0.14511E+04   -0.99224E-03  1170   0.358E-01    0.655E-01
DAV:   2    -0.145113678647E+04   -0.82388E-05   -0.82797E-04  1080   0.147E-01    0.660E-01
DAV:   3    -0.145113671354E+04    0.72926E-04   -0.56957E-04   990   0.140E-01
   1 F= -.14511367E+04 E0= -.14511366E+04  d E =-.141982E-03  mag=     0.9999

  free  energy   TOTEN  =     -1451.13671354 eV
  energy  without entropy=    -1451.13657156  energy(sigma->0) =    -1451.13664255
```

It has 1 hole more than the nominal charges would give. It started from PET-MAD's structure, with the bonds round one or two ions bent to hold the extra charge, slightly shaken. In 33 steps F fell by 1.08 eV, E0 ended at −1451.1366 eV, and the largest force ended at 0.249 eV/Å. The cell's moment is 1.00 μB. The last 30 of those steps, a run of their own, and the second sampling of k took 111 min of wall time on 60 CPU cores.

Its atoms are F 1 to 73, Xe 74 to 97 and Hg 98 to 109. These are the relaxed atoms nearest to the defect, and any others that moved far or hold much spin, with the moments that VASP found in their spheres.

| Atom | From the defect (Å) | Offset x, y, z (Å) | Moved (Å) | Moment (μB) |
|---|---|---|---|---|
| F73 (the defect's) | 0.00 | 0.00 0.00 0.00 |  | 0.03 |
| Hg103 | 2.32 | 0.46 −0.10 −2.28 | 0.35 | 0.03 |
| Hg106 | 2.39 | −1.70 1.68 −0.05 | 0.36 | 0.03 |
| Hg101 | 2.54 | 0.23 −0.07 2.53 | 0.23 | 0.00 |
| F63 | 2.55 | −2.13 −0.39 1.35 | 0.35 | 0.04 |
| F62 | 2.56 | −1.78 0.08 −1.84 | 0.68 | 0.08 |
| Hg100 | 2.58 | −1.49 −2.11 0.01 | 0.23 | 0.02 |
| F64 | 2.65 | 0.45 −2.21 1.39 | 0.42 | 0.02 |
| F25 | 2.67 | 0.81 2.07 −1.47 | 0.40 | 0.03 |
| F61 | 2.71 | 0.42 −2.29 −1.40 | 0.23 | 0.02 |
| F27 | 2.72 | 2.14 0.53 1.60 | 0.66 | 0.00 |
| F28 | 2.76 | −0.43 2.20 1.61 | 0.53 | 0.06 |
| F26 | 2.97 | 2.75 −0.31 −1.06 | 0.37 | 0.08 |
| F36 | 4.17 | −0.48 1.65 −3.80 | 0.46 | 0.00 |
| F72 | 4.23 | −0.65 −1.88 −3.73 | 0.32 | 0.00 |
| F35 | 4.30 | 2.06 −0.17 −3.77 | 0.74 | 0.09 |
| Hg109 | 4.73 | −3.87 −0.16 −2.72 | 0.23 | 0.17 |
| F71 | 5.34 | −2.87 −0.08 −4.51 | 0.46 | 0.13 |

VASP's levels round the last filled one were these, in eV.

```
 spin component 1
 k-point     1 :       0.2300   -0.2300   -0.4580
  band No.  band energies     occupation
    419      -3.2676      1.00000
    420      -3.2585      1.00000
    421      -3.1995      1.00000
    422      -3.1487      1.00000
    423      -3.1061      1.00000
    424      -3.0340      1.00000
    425      -0.8245      0.00000
    426      -0.6104      0.00000
    427      -0.5587      0.00000
    428      -0.5051      0.00000
    429      -0.4348      0.00000
    430      -0.3824      0.00000
 spin component 2
 k-point     1 :       0.2300   -0.2300   -0.4580
  band No.  band energies     occupation
    418      -3.2622      1.00000
    419      -3.2472      1.00000
    420      -3.1730      1.00000
    421      -3.1005      1.00000
    422      -3.0372      1.00000
    423      -2.9830      0.99845
    424      -2.8993      0.00155
    425      -0.8055      0.00000
    426      -0.6097      0.00000
    427      -0.5569      0.00000
    428      -0.5010      0.00000
    429      -0.4336      0.00000
```

The mean potential at the atoms differs from the perfect cell's so that −0.019 eV is added to each, and the perfect cell's highest filled level, −3.318 eV, is taken away. The shares are from VASP's projections on the atoms.

| Spin | Band | Level (eV) | Filling | Atoms spanned | Largest shares |
|---|---|---|---|---|---|
| up | 422 | 0.15 | 1.00 | 16.2 | Hg107 16%, F28 9%, F30 8% |
| up | 423 | 0.19 | 1.00 | 18.5 | Hg102 12%, Hg105 10%, F29 7% |
| up | 424 | 0.27 | 1.00 | 18.5 | Hg98 9%, Hg104 8%, Hg102 7% |
| up | 425 | 2.48 | 0.00 | 9.8 | Xe85 23%, Xe97 16%, F33 8% |
| down | 420 | 0.13 | 1.00 | 22.6 | Hg101 11%, F27 8%, Hg99 7% |
| down | 421 | 0.20 | 1.00 | 18 | Hg102 13%, Hg105 10%, F29 8% |
| down | 422 | 0.26 | 1.00 | 24.4 | Hg98 8%, Hg102 6%, Hg104 6% |
| down | 423 | 0.32 | 1.00 | 16.4 | Hg107 15%, F30 9%, Hg109 8% |
| down | 424 | 0.40 | 0.00 | 11 | Hg109 21%, F71 11%, F35 8% |

E_defect − E_perfect = −1451.1366 − (−1448.4175) = −2.719 eV.

With the second sampling of k the same atoms gave this.

```
   1 F= -.14527702E+04 E0= -.14527702E+04  d E =-.685562E-06  mag=     1.0000
```

There the difference is −1452.7703 − (−1450.1650) = −2.605 eV. The error bar is √(0.114² + 0.006²), which is rounded to 0.12 eV.

Against the pure elements, with E_F = 0, E_f = −2.719 − (−2.857) = 0.14 ± 0.12 eV. It becomes 0.14 − (−0.49) = 0.63 eV when F-rich and 0.14 − (−0.73) = 0.86 eV when F-poor.

### Self-trapping

A carrier can trap itself in the perfect crystal, if the ions' relaxation pays for its confinement. To test that, it's added to the perfect supercell and started on one ion of the kind that makes up its band's edge, which needn't be the best site.

The hole's cell gave no usable energy, so it isn't known whether it traps itself, and it's taken as free below.

The electron's cell gave no usable energy, so it isn't known whether it traps itself, and it's taken as free below.

### All the formation energies

| Defect | Charge | F-rich (eV) | F-poor (eV) | Error bar (eV) |
|---|---|---|---|---|
| Hg interstitial | 0 | 4.24 | 3.77 | 0.56 |
| Hg-on-Xe antisite | 0 | 0.10 | 0.10 | 0.13 |
| Xe vacancy | 0 | 1.27 | 1.74 | 0.37 |
| Xe interstitial | 0 | 2.29 | 1.81 | 0.11 |
| Xe-on-Hg antisite | 0 | 0.10 | 0.10 | 0.09 |
| F vacancy | 0 | 1.43 | 1.19 | 0.14 |
| F interstitial | 0 | 0.63 | 0.86 | 0.12 |

These are for a Fermi level at the valence band's top, and each grows by its charge times the Fermi level.

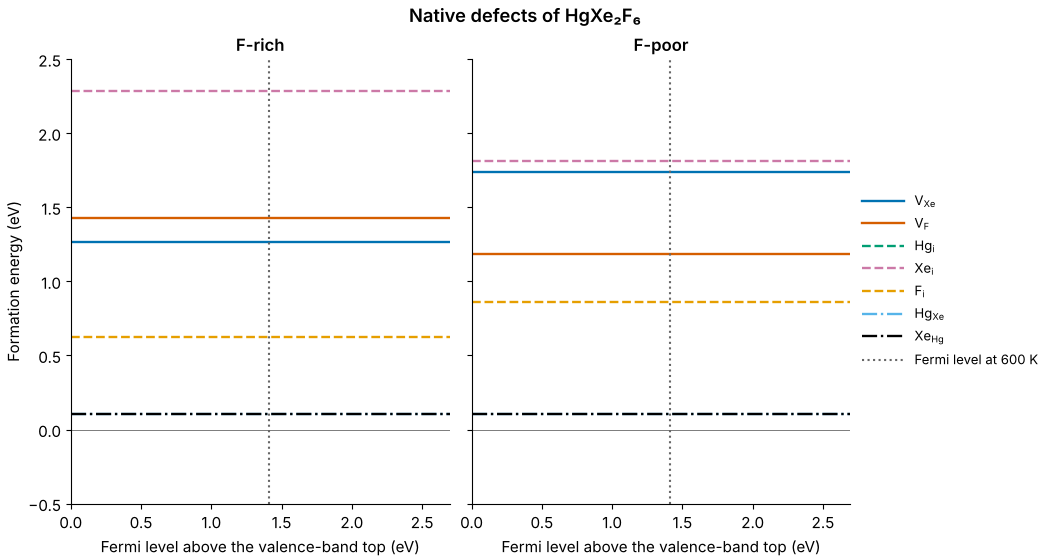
Each defect's formation energy against the Fermi level, in the lowest of the charge states that gave an energy, under F-rich and F-poor conditions. A line's slope is the charge, and a dot is a transition level. Vacancies (V) are solid, interstitials (i) dashed and antisites dash-dotted. The dotted line is the Fermi level at which the undoped crystal is neutral at 600 K. Lines above 2.5 eV or below −0.5 eV are cut off.

| Defect | Transition levels (eV above the valence band's top) |
|---|---|
| Hg interstitial | only 0 is known (no energy for charge +2 and +1) |
| Hg-on-Xe antisite | 0 throughout, of the charges tried |
| Xe vacancy | only 0 is known (no energy for charge −2 and −1) |
| Xe interstitial | only 0 is known (no energy for charge +2) |
| Xe-on-Hg antisite | only 0 is known (no energy for charge −1) |
| F vacancy | only 0 is known (no energy for charge +1 and −1) |
| F interstitial | only 0 is known (no energy for charge −1 and +1) |

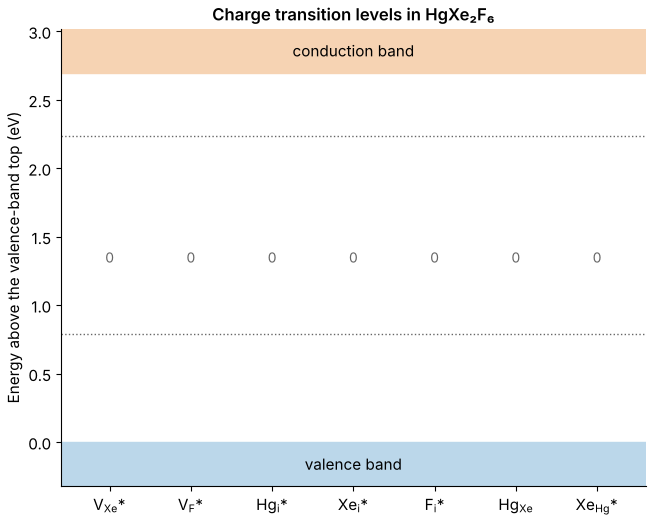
Each defect's transition levels in the gap, as black bars, with the charge that it takes for a Fermi level between them. Only some charges were tried, so a level can be missing, most of all for a dear defect. A defect without a bar keeps one of those charges across the gap, and a range too narrow for a label has none. A star marks one for which some charge gave no energy, so that its levels may be incomplete or misplaced. The band edges are HSE06's, and the dotted lines are those of r²SCAN+rVV10.

### Disorder that keeps the composition

A set of defects that changes neither the composition nor the charge has an energy that depends on no chemical potential or band edge. Its members are far apart, and take the cheapest of their calculated charges that cancel, one for each kind. Where a charge gave no energy, that can force unlikely ones, and the sum is only an upper bound. In its error bar their changes with k add with their signs.

| Set | Defects | Their E_f against the pure elements (eV) | Sum (eV) | For each defect (eV) |
|---|---|---|---|---|
| Hg–Xe exchange | Hg-on-Xe antisite at 0, Xe-on-Hg antisite at 0 | (−3.21) + (3.42) | 0.21 ± 0.22 | 0.10 |
| F Frenkel pair | F vacancy at 0, F interstitial at 0 | (1.91) + (0.14) | 2.05 ± 0.25 | 1.03 |
| Xe Frenkel pair | Xe vacancy at 0, Xe interstitial at 0 | (1.72) + (1.83) | 3.55 ± 0.48 | 1.78 |

### A larger supercell

The error bars leave out the supercell's size, so the leading defects were relaxed again in 216 atoms, a cell with edges of 8.38, 9.00 and 58.70 Å. Only the directions in which it grew are tested. Each started from the smaller cell's displacements, with the k-point (0.230, −0.355, −0.458).

The perfect supercell's runs took 132 min of wall time on 16 CPU cores. VASP's last iterations for it, and its energy in eV, were these.

```
       N       E                     dE             d eps       ncg     rms          rms(c)
...
DAV:   7    -0.290063831949E+04    0.36534E-01   -0.25333E-01  2752   0.907E-01    0.512E-01
DAV:   8    -0.290064559094E+04   -0.72715E-02   -0.10698E-01  2944   0.550E-01    0.688E-01
DAV:   9    -0.290063121071E+04    0.14380E-01   -0.52822E-02  2816   0.101E+00    0.202E-01
DAV:  10    -0.290063457118E+04   -0.33605E-02   -0.51919E-02  3056   0.623E-01    0.257E-01
DAV:  11    -0.290063469327E+04   -0.12209E-03   -0.17330E-02  2696   0.214E-01    0.198E-01
DAV:  12    -0.290063437923E+04    0.31404E-03   -0.85224E-04   944   0.876E-02
   1 F= -.29006344E+04 E0= -.29006344E+04  d E =-.309295E-27

  free  energy   TOTEN  =     -2900.63437923 eV
  energy  without entropy=    -2900.63437923  energy(sigma->0) =    -2900.63437923
```

It printed this electrostatic potential at each atom, as an electron's energy in eV. Its atoms are F 1 to 144, Xe 145 to 192 and Hg 193 to 216.

```
       1 -85.1673       2 -85.1627       3 -85.1705       4 -85.1756       5 -85.1839
       6 -85.1888       7 -85.1632       8 -85.1588       9 -85.1861      10 -85.1840
      11 -85.1846      12 -85.1796      13 -85.1605      14 -85.2979      15 -85.1874
      16 -85.1696      17 -85.1513      18 -85.1601      19 -84.6359      20 -84.6132
      21 -84.8045      22 -84.6010      23 -85.4513      24 -83.7692      25 -84.6028
      26 -84.8071      27 -84.6126      28 -84.6356      29 -84.6378      30 -84.6410
      31 -85.1569      32 -85.1760      33 -85.2793      34 -85.1524      35 -83.7743
      36 -85.4691      37 -85.1710      38 -85.1702      39 -85.1748      40 -85.1737
      41 -85.1944      42 -85.1953      43 -85.1706      44 -85.1529      45 -85.1957
      46 -85.1865      47 -85.1854      48 -85.1744      49 -85.1500      50 -85.2977
      51 -85.1844      52 -85.1783      53 -85.1577      54 -85.1667      55 -84.6359
      56 -84.6134      57 -84.8050      58 -84.5998      59 -85.4551      60 -83.7586
      61 -84.6027      62 -84.8052      63 -84.6120      64 -84.6347      65 -84.6380
      66 -84.6411      67 -85.1537      68 -85.1664      69 -85.2759      70 -85.1482
      71 -83.7634      72 -85.4712      73 -85.1618      74 -85.1688      75 -85.1782
      76 -85.1735      77 -85.1920      78 -85.1839      79 -85.1557      80 -85.1635
      81 -85.1862      82 -85.1837      83 -85.1796      84 -85.1890      85 -85.1780
      86 -85.3005      87 -85.1843      88 -85.1619      89 -85.1499      90 -85.1557
      91 -84.6384      92 -84.6106      93 -84.8003      94 -84.5945      95 -85.4510
      96 -83.7696      97 -84.6020      98 -84.8038      99 -84.6131     100 -84.6364
     101 -84.6401     102 -84.6394     103 -85.1411     104 -85.1657     105 -85.2843
     106 -85.1470     107 -83.7692     108 -85.4582     109 -85.1704     110 -85.1668
     111 -85.1750     112 -85.1699     113 -85.1928     114 -85.1881     115 -85.1653
     116 -85.1612     117 -85.1813     118 -85.1776     119 -85.1816     120 -85.1864
     121 -85.1712     122 -85.2993     123 -85.1863     124 -85.1595     125 -85.1513
     126 -85.1562     127 -84.6384     128 -84.6105     129 -84.8035     130 -84.5953
     131 -85.4516     132 -83.7669     133 -84.6019     134 -84.8083     135 -84.6127
     136 -84.6363     137 -84.6399     138 -84.6393     139 -85.1409     140 -85.1703
     141 -85.2809     142 -85.1401     143 -83.7653     144 -85.4673     145  -0.2292
     146  -0.2196     147  -0.1956     148  -0.2228     149  -0.2299     150  -0.2245
     151  -0.2255     152  -0.2182     153  -0.2270     154  -0.2254     155  -0.2316
     156  -0.2089     157  -0.2294     158  -0.2242     159  -0.1974     160  -0.2272
     161  -0.2300     162  -0.2287     163  -0.2247     164  -0.2190     165  -0.2252
     166  -0.2263     167  -0.2284     168  -0.2070     169  -0.2233     170  -0.2277
     171  -0.1980     172  -0.2242     173  -0.2269     174  -0.2294     175  -0.2223
     176  -0.2205     177  -0.2196     178  -0.2211     179  -0.2289     180  -0.2075
     181  -0.2233     182  -0.2304     183  -0.1974     184  -0.2249     185  -0.2222
     186  -0.2287     187  -0.2196     188  -0.2208     189  -0.2195     190  -0.2210
     191  -0.2266     192  -0.2077     193 -48.6688     194 -48.6497     195 -48.6751
     196 -48.6708     197 -48.6735     198 -48.6523     199 -48.6689     200 -48.6488
     201 -48.6749     202 -48.6707     203 -48.6736     204 -48.6505     205 -48.6717
     206 -48.6458     207 -48.6740     208 -48.6707     209 -48.6741     210 -48.6537
     211 -48.6715     212 -48.6473     213 -48.6739     214 -48.6707     215 -48.6740
     216 -48.6537
```

#### The Hg-on-Xe antisite at 0

VASP's energies, step by step, were these.

```
   1 F= -.29277046E+04 E0= -.29277046E+04  d E =-.303928E-17
   1 F= -.29283445E+04 E0= -.29283445E+04  d E =-.637621E-20
   1 F= -.29284957E+04 E0= -.29284957E+04  d E =-.587737E-13
   1 F= -.29286668E+04 E0= -.29286668E+04  d E =-.618828E-27
   1 F= -.29287497E+04 E0= -.29287497E+04  d E =-.251116E-18
   1 F= -.29287652E+04 E0= -.29287652E+04  d E =-.101629E-18
   1 F= -.29287656E+04 E0= -.29287656E+04  d E =-.271153E-20
   1 F= -.29285587E+04 E0= -.29285587E+04  d E =-.292856E+04
   2 F= -.29288286E+04 E0= -.29288286E+04  d E =-.292883E+04
   3 F= -.29288310E+04 E0= -.29288310E+04  d E =-.292883E+04
   4 F= -.29288475E+04 E0= -.29288475E+04  d E =-.292885E+04
   5 F= -.29287921E+04 E0= -.29287921E+04  d E =-.292879E+04
   6 F= -.29288710E+04 E0= -.29288710E+04  d E =-.292887E+04
   7 F= -.29288495E+04 E0= -.29288495E+04  d E =-.292885E+04
   8 F= -.29288824E+04 E0= -.29288824E+04  d E =-.292888E+04
   9 F= -.29288648E+04 E0= -.29288648E+04  d E =-.292886E+04
  10 F= -.29288734E+04 E0= -.29288734E+04  d E =-.292887E+04
  11 F= -.29288401E+04 E0= -.29288401E+04  d E =-.292884E+04
  12 F= -.29288913E+04 E0= -.29288913E+04  d E =-.292889E+04
  13 F= -.29288636E+04 E0= -.29288636E+04  d E =-.292886E+04
  14 F= -.29289011E+04 E0= -.29289011E+04  d E =-.292890E+04
  15 F= -.29288782E+04 E0= -.29288782E+04  d E =-.292888E+04
  16 F= -.29289061E+04 E0= -.29289061E+04  d E =-.292891E+04
  17 F= -.29288971E+04 E0= -.29288971E+04  d E =-.292890E+04
  18 F= -.29288968E+04 E0= -.29288968E+04  d E =-.292890E+04
  19 F= -.29288796E+04 E0= -.29288796E+04  d E =-.292888E+04
  20 F= -.29288909E+04 E0= -.29288909E+04  d E =-.292889E+04
  21 F= -.29288684E+04 E0= -.29288684E+04  d E =-.292887E+04
   1 F= -.29288917E+04 E0= -.29288917E+04  d E =-.189438E-27

  free  energy   TOTEN  =     -2928.89169059 eV
  energy  without entropy=    -2928.89169059  energy(sigma->0) =    -2928.89169059
```

The difference from the perfect cell is −2928.8917 − (−2900.6344) = −28.257 eV. So the formation energy changes by (−28.257) − (−28.744) = +0.49 eV. The last 23 of those steps, a run of their own, took 140 min of wall time on 60 CPU cores.

#### The Xe-on-Hg antisite at 0

VASP's energies, step by step, were these.

```
   1 F= -.28648846E+04 E0= -.28648846E+04  d E =-.912387E-19
   1 F= -.28691946E+04 E0= -.28691946E+04  d E =-.250578E-30
   1 F= -.28702561E+04 E0= -.28702561E+04  d E =-.147319E-31
   1 F= -.28702562E+04 E0= -.28702562E+04  d E =-.134582E-25
   1 F= -.28705688E+04 E0= -.28705688E+04  d E =-.287057E+04
   2 F= -.28710813E+04 E0= -.28710813E+04  d E =-.287108E+04
   3 F= -.28711316E+04 E0= -.28711316E+04  d E =-.287113E+04
   1 F= -.28682239E+04 E0= -.28682239E+04  d E =-.147254E-16
   1 F= -.28707985E+04 E0= -.28707985E+04  d E =-.710056E-20
   1 F= -.28710022E+04 E0= -.28710022E+04  d E =-.372544E-31
   1 F= -.28711561E+04 E0= -.28711561E+04  d E =-.213321E-17
   1 F= -.28712112E+04 E0= -.28712112E+04  d E =-.508353E-15
   1 F= -.28712344E+04 E0= -.28712344E+04  d E =-.120485E-30
   1 F= -.28712660E+04 E0= -.28712660E+04  d E =-.103823E-17
   1 F= -.28712632E+04 E0= -.28712632E+04  d E =-.257063E-15
   1 F= -.28712859E+04 E0= -.28712859E+04  d E =-.536028E-16
   1 F= -.28712722E+04 E0= -.28712722E+04  d E =-.298747E-22
   1 F= -.28713027E+04 E0= -.28713027E+04  d E =-.226309E-21
   1 F= -.28712606E+04 E0= -.28712606E+04  d E =-.233372E-14
   1 F= -.28713025E+04 E0= -.28713025E+04  d E =-.291613E-13

  free  energy   TOTEN  =     -2871.30247915 eV
  energy  without entropy=    -2871.30247915  energy(sigma->0) =    -2871.30247915
```

The difference from the perfect cell is −2871.3025 − (−2900.6344) = 29.332 eV. So the formation energy changes by (29.332) − (28.950) = +0.38 eV. The last 17 of those steps, a run of their own, took 307 min of wall time on 60 CPU cores.

The tables and diagrams keep the smaller cell's energies, so that all the defects are treated alike.

### Equilibrium

A charge state's concentration is its sites per cm³ times exp(−E_f/kT), held below the number of sites, which a defect's charges share, and the Fermi level is where all charges cancel. Different defects don't compete for a site. Only the chosen site and its equivalents are counted. The entropy of vibrations and of spins is left out, as are clusters of defects. Free carriers follow Boltzmann's statistics in one parabolic valley, whose mass comes from the curvatures along x, y and z at the band's very edge. Those are taken from the calculation that relaxed the crystal. In a band this undercounts the states, and so the carriers, if there are several valleys, other bands near the edge, or a heavy direction between the axes. For holes the inverse masses along x, y and z are 0.294, −0.094 and 0.000, of which any under 0.02 in size counts as that, so the mass is (1² × 3.40 × 10.64 × 50.00)^(1/3) = 12.19, where the first factor is the edge's degeneracy. For electrons the inverse masses along x, y and z are 2.173, 1.512 and 0.000, of which any under 0.02 in size counts as that, so the mass is (1² × 0.46 × 0.66 × 50.00)^(1/3) = 2.48, where the first factor is the edge's degeneracy. A band then offers 2(2πmkT/h²)^(3/2) states, which at 600 K is 3.0×10²¹ cm⁻³ for holes and 2.8×10²⁰ cm⁻³ for electrons. The temperatures are chosen to show the trend, and aren't a recipe for growth. In molecular dynamics with a machine-learned potential this polymorph melts at or below 520 K, and it may decompose sooner, so any figure for that temperature or above is for a crystal that wouldn't exist.

#### F-rich

|  | 450 K | 600 K | 750 K | 900 K | E_f at 600 K (eV) |
|---|---|---|---|---|---|
| Fermi level (eV) | 1.39 | 1.41 | 1.43 | 1.44 |  |
| Xe-on-Hg antisite at 0 (cm⁻³) | 6.8×10¹⁹ | 1.2×10²⁰ | 1.7×10²⁰ | 2.2×10²⁰ | 0.10 |
| Hg-on-Xe antisite at 0 (cm⁻³) | 6.7×10¹⁹ | 1.2×10²⁰ | 1.7×10²⁰ | 2.1×10²⁰ | 0.10 |
| F interstitial at 0 (cm⁻³) | 1.0×10¹⁴ | 5.6×10¹⁵ | 6.4×10¹⁶ | 3.2×10¹⁷ | 0.63 |
| Xe vacancy at 0 (cm⁻³) | 6.9×10⁶ | 2.4×10¹⁰ | 3.2×10¹² | 8.4×10¹³ | 1.27 |
| F vacancy at 0 (cm⁻³) | 1.1×10⁵ | 1.1×10⁹ | 2.7×10¹¹ | 1.1×10¹³ | 1.43 |
| Xe interstitial at 0 (cm⁻³) | under 1 | 6.3×10¹ | 4.4×10⁵ | 1.6×10⁸ | 2.29 |
| Free holes (cm⁻³) | 4.8×10⁵ | 4.4×10⁹ | 1.1×10¹² | 4.8×10¹³ |  |
| Free electrons (cm⁻³) | 4.8×10⁵ | 4.4×10⁹ | 1.1×10¹² | 4.8×10¹³ |  |
| Fermi level after cooling to 300 K (eV) | 1.38 | 1.38 | 1.37 | 1.30 |  |
| Free holes after cooling (cm⁻³) | under 1 | under 1 | under 1 | under 1 |  |
| Free electrons after cooling (cm⁻³) | under 1 | under 1 | under 1 | under 1 |  |

The neutrality was solved again 300 times, with each formation energy drawn independently from its error bar. The middle 68% of those put the Fermi level at 600 K at 1.41 eV and the Xe-on-Hg antisite at 0 at 2.3×10¹⁹ to 4.4×10²⁰ cm⁻³, and after cooling gave under 1 free holes and under 1 free electrons per cm³.

When F-rich, the Xe-on-Hg antisite at 0 fills 12% of the sites equivalent to its own at 600 K, which is beyond the dilute limit, so the figures only show that such disorder is easy.

#### F-poor

|  | 450 K | 600 K | 750 K | 900 K | E_f at 600 K (eV) |
|---|---|---|---|---|---|
| Fermi level (eV) | 1.39 | 1.41 | 1.43 | 1.44 |  |
| Hg-on-Xe antisite at 0 (cm⁻³) | 6.8×10¹⁹ | 1.2×10²⁰ | 1.7×10²⁰ | 2.1×10²⁰ | 0.10 |
| Xe-on-Hg antisite at 0 (cm⁻³) | 6.7×10¹⁹ | 1.2×10²⁰ | 1.7×10²⁰ | 2.1×10²⁰ | 0.10 |
| F interstitial at 0 (cm⁻³) | 2.1×10¹¹ | 5.6×10¹³ | 1.6×10¹⁵ | 1.5×10¹⁶ | 0.86 |
| F vacancy at 0 (cm⁻³) | 5.0×10⁷ | 1.1×10¹¹ | 1.1×10¹³ | 2.3×10¹⁴ | 1.19 |
| Xe vacancy at 0 (cm⁻³) | 3.2×10¹ | 2.4×10⁶ | 2.0×10⁹ | 1.8×10¹¹ | 1.74 |
| Xe interstitial at 0 (cm⁻³) | 5.4×10⁰ | 6.3×10⁵ | 6.9×10⁸ | 7.4×10¹⁰ | 1.81 |
| Free holes (cm⁻³) | 4.8×10⁵ | 4.4×10⁹ | 1.1×10¹² | 4.8×10¹³ |  |
| Free electrons (cm⁻³) | 4.8×10⁵ | 4.4×10⁹ | 1.1×10¹² | 4.8×10¹³ |  |
| Fermi level after cooling to 300 K (eV) | 1.38 | 1.38 | 1.37 | 1.30 |  |
| Free holes after cooling (cm⁻³) | under 1 | under 1 | under 1 | under 1 |  |
| Free electrons after cooling (cm⁻³) | under 1 | under 1 | under 1 | under 1 |  |

The neutrality was solved again 300 times, with each formation energy drawn independently from its error bar. The middle 68% of those put the Fermi level at 600 K at 1.41 eV and the Hg-on-Xe antisite at 0 at 1.5×10¹⁹ to 6.7×10²⁰ cm⁻³, and after cooling gave under 1 free holes and under 1 free electrons per cm³.

When F-poor, the Hg-on-Xe antisite at 0 fills 12% of the sites equivalent to its own at 600 K, which is beyond the dilute limit, so the figures only show that such disorder is easy.

In cooling, each kind of defect keeps the number that it had when hot, and only its charge changes.

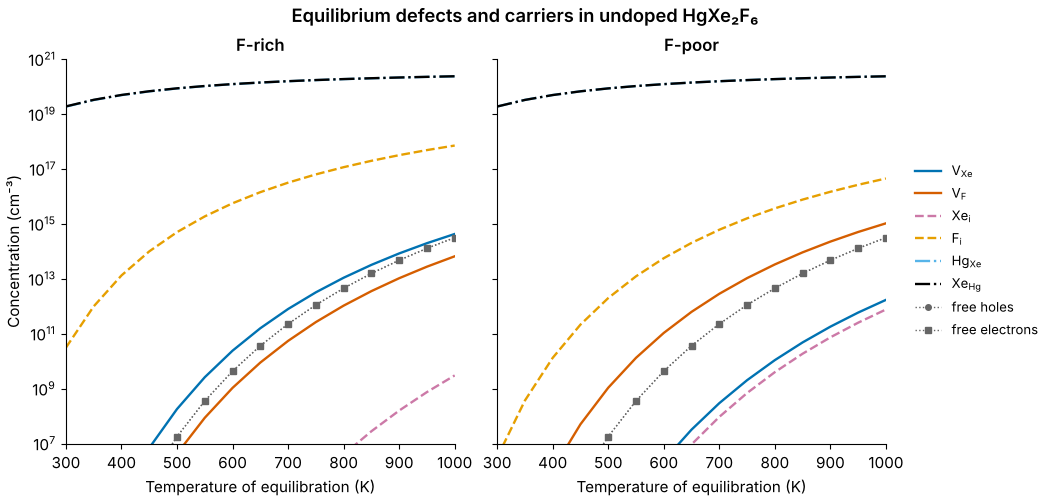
The concentrations of defects, summed over their charge states, and of carriers, if the crystal reaches equilibrium at each temperature. The formation energies and chemical potentials are those at 0 K. Two defects that compensate each other have nearly the same curve, so one can hide the other. What stays below the axis is left out.

#### With the masses of the whole bands

The calculation of the carriers' transport fitted the whole of its own r²SCAN bands, and gave density-of-states masses at 300 K of 3.50 for holes and 0.54 for electrons. Such masses change with the temperature, but held at those values they make 2(2πmkT/h²)^(3/2) at 600 K 4.6×10²⁰ and 2.8×10¹⁹ cm⁻³. Solving the neutrality again with them shows how much the masses matter.

| Condition | Fermi level at 600 K (eV) | Free holes (cm⁻³) | Free electrons (cm⁻³) | Holes after cooling (cm⁻³) | Electrons after cooling (cm⁻³) |
|---|---|---|---|---|---|
| F-rich | 1.42 | 5.4×10⁸ | 5.4×10⁸ | under 1 | under 1 |
| F-poor | 1.42 | 5.4×10⁸ | 5.4×10⁸ | under 1 | under 1 |

Everything else here keeps the masses at the edges.

### Limits on doping

Doping moves the Fermi level towards a band, which makes the defects of opposite sign cheaper, and it stops where one of them costs nothing. Each limit is taken at the point of the chemical potentials' region that favours it most, which a linear programme finds, and which can lie between corners. No donor gave a usable energy, so there is no limit on p-type doping to report. No acceptor gave a usable energy, so there is no limit on n-type doping to report. This says nothing of whether a suitable dopant exists.

### Limits

The supercell has 108 atoms. In 216 atoms the energy changed by +0.49 eV for the Hg-on-Xe antisite at 0 and +0.38 eV for the Xe-on-Hg antisite at 0. Each kind was calculated on one site, from one start for each charge. Clusters and impurities are left out, so the commonest defect is only that among defects of single atoms. The diagrams, the sets and the equilibrium lack the Hg vacancy at −2, Hg vacancy at −1, Hg vacancy at 0, Hg interstitial at +2, Hg interstitial at +1, Xe vacancy at −2, Xe vacancy at −1, Xe interstitial at +2, Xe-on-Hg antisite at −1, F vacancy at +1, F vacancy at −1, F interstitial at −1 and F interstitial at +1, for which no run reached a usable energy. Of the 7 states that count, 1 hadn't finished relaxing. In 6 of the others the energy had nearly stopped falling, but a force of over 0.1 eV/Å was left. The Hg vacancy has no usable state. The error bars cover the k-points, the charge correction and the unfinished relaxation, and leave out the cell's size, the functional and any lower minimum that no start found. The two functionals put the valence and conduction edges 0.79 and 0.46 eV apart. A level's distance from an edge depends on the functional by at least that much, and by more for any that gives a wider gap than HSE06. A level outside the semilocal gap is in the gap only by that shift, and may really be shallow. Charges beyond those listed weren't tried. Semilocal DFT tends to bind holes too weakly.

